# Simulated properties of Mn2NiHgO6, polymorph S4

The nominal charges in Mn2NiHgO6 are Mn +4, Ni +2, Hg +2 and O -2. A structure search gave the polymorphs and their orderings their names. “The learned potential” is the interatomic potential of that search. Our DFT code, like VASP, is a plane-wave DFT code. r²SCAN+EpsX is a hybrid whose share of exact exchange is set by the crystal's calculated ε∞. These logs supplement a report on the compound, whose other calculations supply the inputs that aren't derived here.

S4, an ordered state, as relaxed in r²SCAN+rVV10 with no U, in fractional coordinates:
P-1; a 4.956, b 8.282, c 8.609, α 77.7, β 84.9, γ 79.9
Mn 2i 0.897 0.251 0.700
Mn 2i 0.441 0.126 0.588
Mn 2i 0.235 0.547 0.066
Ni 1h 0.500 0.500 0.500
Ni 2i 0.326 0.356 0.818
Hg 2i 0.049 0.806 0.729
Hg 1d 0.500 0.000 0.000
O 2i 0.208 0.342 0.600
O 2i 0.664 0.458 0.723
O 2i 0.991 0.252 0.906
O 2i 0.130 0.051 0.697
O 2i 0.718 0.265 0.509
O 2i 0.584 0.142 0.788
O 2i 0.529 0.650 0.968
O 2i 0.081 0.562 0.863
O 2i 0.368 0.091 0.395
Mn has 6 O at 1.82–1.96 Å; Ni has 6 O at 2.00–2.13 Å; Hg has 2 or 4 O at 2.00–2.39 Å.
By those neighbours, the Mn polyhedra share edges with one another and form sheets; the Ni polyhedra share edges with one another and form isolated groups; no two Hg share an anion. All the bonds between cations and anions together form a three-dimensional network.

A calculation below may use another cell or other axes, or relax the structure again.

## Magnetism of Mn2NiHgO6, polymorph S4

These runs look for the magnetic ground state. They fix a Hubbard U, try several fillings of the open shells, and go on to compare spin orders where there are any to compare.

Starting structure, polymorph S4, as r²SCAN+rVV10 relaxed it
atoms  volume (Å³ an atom)
30     11.313

Our DFT code, linear response in r²SCAN+U, polymorph S4, in a first state, with U in = Mn 4.0 eV, Ni 4.0 eV, cell repeated 2×1×1
Crystal: 60 atoms, lattice volume = 678.779 Å³
Mn (atom 18 and its equivalents): n₀ = 4.9281, χ₀ = -0.2984 eV⁻¹, χ = -0.1099 eV⁻¹, U = 5.744 eV
Mn (atom 19 and its equivalents): n₀ = 4.9258, χ₀ = -0.3020 eV⁻¹, χ = -0.1107 eV⁻¹, U = 5.719 eV
Mn (atom 20 and its equivalents): n₀ = 4.9361, χ₀ = -0.2941 eV⁻¹, χ = -0.1091 eV⁻¹, U = 5.767 eV
Ni (atom 24 and its equivalents): n₀ = 8.1870, χ₀ = -0.0672 eV⁻¹, χ = -0.0493 eV⁻¹, U = 5.359 eV
Ni (atom 25 and its equivalents): n₀ = 8.2566, χ₀ = -0.0744 eV⁻¹, χ = -0.0538 eV⁻¹, U = 5.137 eV

Our DFT code, linear response in r²SCAN+U, polymorph S4, in the lowest state of the search below, with U in = Mn 5.74 eV, Ni 5.21 eV, cell repeated 2×1×1
Crystal: 60 atoms, lattice volume = 678.779 Å³
Mn (atom 18 and its equivalents): n₀ = 4.9031, χ₀ = -0.2666 eV⁻¹, χ = -0.1039 eV⁻¹, U = 5.870 eV
Mn (atom 19 and its equivalents): n₀ = 4.8996, χ₀ = -0.2685 eV⁻¹, χ = -0.1045 eV⁻¹, U = 5.841 eV
Mn (atom 20 and its equivalents): n₀ = 4.9123, χ₀ = -0.2622 eV⁻¹, χ = -0.1030 eV⁻¹, U = 5.890 eV
Ni (atom 24 and its equivalents): n₀ = 8.1671, χ₀ = -0.0579 eV⁻¹, χ = -0.0442 eV⁻¹, U = 5.336 eV
Ni (atom 25 and its equivalents): n₀ = 8.2342, χ₀ = -0.0640 eV⁻¹, χ = -0.0484 eV⁻¹, U = 5.040 eV

U by element, polymorph S4. The U used comes from the state before the last search, as the mean over that element's sites, and the last column is how far it moves when recalculated in that search's lowest state
element  U used (eV)  from             change (eV)
Mn       5.74         linear response  0.13
Ni       5.21         linear response  -0.07

Occupation-matrix control in r²SCAN+U, polymorph S4, Mn with 3 electrons: 12 of 12 starts converged, and the lowest 10 end within 1 meV an ion of each other
above lowest (eV an ion)  gap (eV)  moments (μB)
0.0000                    1.12      O |m| 0.05 to 0.19 Mn |m| 2.92 to 3.00 Ni |m| 1.71 to 1.72

Occupation-matrix control in r²SCAN+U, polymorph S4, Ni with 8 electrons: 12 of 12 starts converged (the shell has 10 high-spin fillings), and the lowest 10 are listed
start                               above lowest (eV an ion)  gap (eV)  moments (μB)
↑ z2 xz yz x2-y2 xy, ↓ z2 xz yz     0.0000                    1.12      O |m| 0.05 to 0.19 Mn |m| 2.92 to 3.00 Ni |m| 1.71 to 1.72
↑ z2 xz yz x2-y2 xy, ↓ z2 xz x2-y2  0.0000                    1.12      O |m| 0.05 to 0.19 Mn |m| 2.92 to 3.00 Ni |m| 1.71 to 1.72
↑ z2 xz yz x2-y2 xy, ↓ z2 x2-y2 xy  0.0000                    1.12      O |m| 0.05 to 0.19 Mn |m| 2.92 to 3.00 Ni |m| 1.71 to 1.72
↑ z2 xz yz x2-y2 xy, ↓ z2 yz x2-y2  0.0000                    1.12      O |m| 0.05 to 0.19 Mn |m| 2.92 to 3.00 Ni |m| 1.71 to 1.72
↑ z2 xz yz x2-y2 xy, ↓ xz yz xy     0.0001                    1.12      O |m| 0.05 to 0.19 Mn |m| 2.92 to 3.00 Ni |m| 1.71 to 1.72
↑ xz yz x2-y2 xy, ↓ xz yz x2-y2 xy  0.9530                    1.03      O |m| 0.04 to 0.20 Mn |m| 2.92 to 2.98 Ni |m| 0.03 to 0.05
↑ z2 xz yz xy, ↓ z2 xz yz xy        0.9536                    1.01      O |m| 0.04 to 0.20 Mn |m| 2.92 to 2.98 Ni |m| 0.00 to 0.03
↑ z2 xz yz x2-y2 xy, ↓ xz yz x2-y2  1.0010                    0.97      O |m| 0.08 to 0.19 Mn |m| 2.92 to 2.99 Ni |m| 1.73 to 1.74
↑ z2 xz yz x2-y2 xy, ↓ xz x2-y2 xy  1.0224                    0.97      O |m| 0.07 to 0.19 Mn |m| 2.92 to 3.00 Ni |m| 1.74 to 1.74
↑ z2 xz yz x2-y2 xy, ↓ z2 xz xy     1.0224                    0.97      O |m| 0.07 to 0.19 Mn |m| 2.92 to 3.00 Ni |m| 1.74 to 1.74

U-ramping in r²SCAN+U, polymorph S4
share of U  E (eV)        gap (eV)
0           -92676.21826  1.206
0.1         -92673.61827  1.239
0.2         -92671.06981  1.266
0.4         -92666.12315  1.293
0.6         -92661.37776  1.279
0.8         -92656.84467  1.22
1           -92652.54367  1.127

The routes to the ground state at that U, polymorph S4. Each is named for its start, which the run is free to leave. The fillings tried have the nominal charge's count of electrons, or one within an electron of it. Where none of them beat the state that the search began with, an element's lowest filling is that state's
route                          E (eV)        gap (eV)  moments (μB)
lowest of all                  -92652.54368  1.125     O |m| 0.05 to 0.19 Mn +2.97,+2.92,+3.00,+3.00,+2.92,+2.97 Ni +1.72,+1.71,+1.71
each element's lowest filling  -92652.54367  1.126     O |m| 0.05 to 0.19 Mn +2.96,+2.92,+3.00,+3.00,+2.92,+2.96 Ni +1.72,+1.71,+1.71
Our code's search              -92652.54368  1.125     O |m| 0.05 to 0.19 Mn +2.97,+2.92,+3.00,+3.00,+2.92,+2.97 Ni +1.72,+1.71,+1.71
U-ramping                      -92652.54367  1.127     O |m| 0.05 to 0.19 Mn +2.96,+2.92,+3.00,+3.00,+2.92,+2.96 Ni +1.72,+1.71,+1.71

Unlike fillings after relaxation of the cell and atoms in r²SCAN+U+D4, polymorph S4. The spin orders are calculated on filling 1
state      atoms  volume (Å³ an atom)  space group  E (eV)        gap (eV)  moments (μB)
filling 1  30     11.886               P-1          -92655.84548  0.731     O |m| 0.08 to 0.30 Mn +3.18,+3.15,+3.22,+3.22,+3.15,+3.18 Ni +1.71,+1.71,+1.71
filling 2  30     11.86                P-1          -92653.00015  0.743     O |m| 0.06 to 0.30 Mn +3.19,+3.14,+3.20,+3.20,+3.14,+3.19 Ni -0.06,+0.02,+0.02
filling 3  30     11.701               P-1          -92649.79415  1.032     O |m| 0.03 to 0.20 Mn +1.10,+1.07,+3.18,+3.18,+1.07,+1.10 Ni +1.73,+1.71,+1.71

The same in HSE06+D4, polymorph S4
state      E (eV)        gap (eV)  moments (μB)
filling 1  -92561.11004  2.142     Mn +2.75,+2.71,+2.78,+2.78,+2.71,+2.75 Ni +1.69,+1.69,+1.69
filling 2  -92559.04833  1.836     O |m| 0.01 to 0.11 Mn +2.76,+2.70,+2.75,+2.75,+2.70,+2.76 Ni -0.03,+0.04,+0.04
filling 3  -92556.89399  2.366     O |m| 0.00 to 0.12 Mn +0.89,+0.87,+2.76,+2.76,+0.87,+0.89 Ni +1.70,+1.68,+1.68

The primitive cell to which the supercells and wavevectors below refer, and its spins, polymorph S4
a =   5.0837   0.0128  -0.0086  (Å; length 5.084)
b =   1.5619   8.2637   0.0800  (Å; length 8.410)
c =   0.7589   1.8904   8.5098  (Å; length 8.750)
element  fractional position   moment (μB)
Mn       0.8964 0.2496 0.7013  +3.18
Mn       0.4421 0.1271 0.5895  +3.15
Mn       0.2332 0.5457 0.0665  +3.22
Mn       0.7673 0.4547 0.9329  +3.22
Mn       0.5584 0.8733 0.4099  +3.15
Mn       0.1041 0.7509 0.2982  +3.18
Ni       0.5002 0.5002 0.4997  +1.71
Ni       0.3273 0.3557 0.8178  +1.72
Ni       0.6732 0.6448 0.1816  +1.72

Collinear spin orders in r²SCAN+U, polymorph S4: the lowest 14 of 50, each against parallel spins in its own supercell (rows of the matrix on the primitive cell)
supercell    spins               above parallel (meV a primitive cell)  gap (eV)
100/010/001  uuuuuuudd           -50.188                                0.81
100/010/001  uduuduudd           140.611                                0.93
100/011/002  dduduuduuuududdduu  146.485                                0.87
100/010/001  uuddudddu           203.030                                1.04
100/010/001  uduuduuuu           224.117                                0.83
200/010/001  uddududuuduuuuuudd  231.305                                0.88
100/010/001  uudduuuuu           235.050                                0.90
100/020/001  ddddduduuduuuuuudd  241.612                                0.93
100/010/001  uudduuduu           254.126                                0.97
100/010/001  uuuuuuddd           260.769                                0.74
200/010/001  uduuduudududduudud  277.396                                1.12
100/010/001  uuuuuudud           286.165                                0.65
101/011/002  duudduuududduudddu  289.954                                1.23
100/010/001  uududdudu           298.939                                1.12

The order that is called the lowest from here on, polymorph S4
uuuuuuudd in 100/010/001

Heisenberg fit, E = −Σ J s·s′ over pairs of unit spins within 7.0 Å, polymorph S4: 50 orders, rms energy 401.128 meV, rms miss of an order that is left out 29.507 meV
pair   distance (Å)  pairs a cell  J (meV)         error (meV)
Mn–Mn  2.89–3.02     9             21.846          0.837
Mn–Mn  5.03–5.20     21            1.422           0.558
Mn–Mn  5.29–5.29     2             -2.191          2.208
Mn–Mn  5.72–5.90     11            0.596           0.878
Mn–Mn  5.95–6.03     10            -0.103          0.891
Mn–Mn  6.23–6.23     1             not determined
Mn–Mn  6.47–6.65     14            0.351           0.587
Mn–Mn  6.68–6.68     2             not determined
Mn–Mn  6.92–6.92     1             not determined
Mn–Ni  2.86–3.04     14            -3.944          0.669
Mn–Ni  3.11–3.11     2             2.544           2.145
Mn–Ni  4.04–4.09     4             37.643          1.472
Mn–Ni  5.03–5.22     10            0.343           0.894
Mn–Ni  5.46–5.46     2             -0.934          1.845
Mn–Ni  5.83–6.00     18            1.596           0.550
Mn–Ni  6.42–6.62     12            -0.229          0.710
Mn–Ni  6.65–6.74     4             not determined
Mn–Ni  6.92–6.92     2             not determined
Ni–Ni  2.89–2.89     2             -3.039          2.315
Ni–Ni  5.04–5.09     7             2.272           1.368
Ni–Ni  5.79–5.79     1             not determined
Ni–Ni  6.08–6.08     1             not determined
Ni–Ni  6.45–6.56     5             not determined

Our DFT code, HSE06, polymorph S4, the lowest order, run in supercell 100/010/001
Crystal: 30 atoms, lattice volume = 356.586 Å³
Magnetization: 16.0000 μB (164.0000 up, 148.0000 down)
Absolute magnetization: 26.5138 μB (∫|ρ↑−ρ↓|, with the PAW one-centre terms)
E sigma→0 (E₀):  -92555.244974 eV

Our DFT code, HSE06, polymorph S4, a rival (uuuuuuuuu in 100/010/001), run in supercell 100/010/001
Crystal: 30 atoms, lattice volume = 356.586 Å³
Magnetization: 24.0000 μB (168.0000 up, 144.0000 down)
Absolute magnetization: 26.5172 μB (∫|ρ↑−ρ↓|, with the PAW one-centre terms)
E sigma→0 (E₀):  -92555.153616 eV

That rival above the lowest order, polymorph S4. It is the closest among the orders that fit one supercell with the lowest, kept their moments before the hybrid and differ from it in the fitted pairs' alignments. The hybrid's difference is rounded to a hundredth of a meV
functional  meV a primitive cell
r²SCAN+U    50.188
HSE06       91.360

Classical Monte Carlo on the fitted couplings, without anisotropy, polymorph S4. Those that aren't determined keep the damped fit's own values. The order parameter m is the root of the spins' share in their strongest wavevector, and the other columns are the largest cell's. χ is from the net moment's mean square with nothing subtracted, so in a cell with a net moment it grows with the cell
T (K)  m, 432 spins  m, 1152 spins  m, 3240 spins  C (k_B a spin)  χ (μB/T a spin)  net moment / saturation  wavevector
79.7   0.816         0.815          0.810          1.03            30.5             0.680                    0 0 0
106    0.766         0.760          0.755          1.06            21.7             0.660                    0 0 0
140    0.699         0.700          0.690          1.00            14.5             0.622                    0 0 0
174    0.635         0.634          0.625          1.06            9.89             0.571                    0 0 0
230    0.498         0.484          0.466          1.41            4.22             0.430                    0 0 0
300    0.308         0.203          0.139          0.86            0.133            0.081                    0 0.167 0
378    0.261         0.171          0.107          0.38            0.0274           0.041                    0 0.167 0
502    0.248         0.159          0.099          0.23            0.0104           0.029                    0 0 0.167
620    0.243         0.156          0.097          0.13            0.00593          0.024                    0 0 0.167

Peaks in that Monte Carlo, polymorph S4
spins  peak of m's variance (K)  maximum of smoothed C (K)  its height (k_B a spin)
432    251.16                    266                        1.33
1152   261.18                    247                        1.43
3240   259.5                     247                        1.54
peak of m's variance for 8 sets of couplings drawn from the fit's errors, each cooled through half as many temperatures, 432 spins (K): 249.72, 195.71, 249.19, 240.75, 213.86, 232.53, 237.21, 238.77
their standard deviation (K): 18.54
m at the lowest temperature (2 K), from the smallest cell to the largest: 0.995, 0.995, 0.995
the largest cell's strongest wavevector at the 48 temperatures below the peak: 0 0 0 at 48
its highest m there: 0.995

The lowest order after its own relaxation in r²SCAN+U+D4, polymorph S4
state         atoms  volume (Å³ an atom)  space group  E (eV)        gap (eV)  moments (μB)
lowest order  30     11.887               P-1          -92655.90035  0.926     O |m| 0.14 to 0.29 Mn +3.19,+3.13,+3.22,+3.22,+3.13,+3.19 Ni +1.71,-1.72,-1.72



Our DFT code, the lowest of the runs with spin–orbit coupling, polymorph S4. Fully relativistic potentials give this energy a zero of its own.
r²SCAN+U gives a shell that isn't half full too little orbital moment, in an f shell by several times, so its orbital and total moments here are unreliable
Magnetization: |M| = 15.9988 μB,  M = (+12.9178, -7.6776, -5.4905) μB
E sigma→0 (E₀):  -92566.667499 eV
--- Hubbard shell moments (per corrected site; Tr N in electrons; μ in μ_B) ---
  shell 0 (Mn): Tr N=4.8988  μ_S=(+2.9434, -1.7487, -1.2512)  μ_L=(-0.0107, +0.0049, +0.0045)  μ=(+2.9327, -1.7439, -1.2467)
  shell 1 (Mn): Tr N=4.8938  μ_S=(+2.9122, -1.7309, -1.2388)  μ_L=(-0.0111, +0.0097, +0.0043)  μ=(+2.9011, -1.7212, -1.2344)
  shell 2 (Mn): Tr N=4.9075  μ_S=(+2.9752, -1.7680, -1.2649)  μ_L=(-0.0096, +0.0066, +0.0040)  μ=(+2.9656, -1.7614, -1.2610)
  shell 3 (Mn): Tr N=4.9075  μ_S=(+2.9752, -1.7680, -1.2649)  μ_L=(-0.0096, +0.0066, +0.0040)  μ=(+2.9656, -1.7614, -1.2610)
  shell 4 (Mn): Tr N=4.8938  μ_S=(+2.9122, -1.7309, -1.2388)  μ_L=(-0.0111, +0.0097, +0.0043)  μ=(+2.9011, -1.7212, -1.2344)
  (the other shells' lines are left out)

Our DFT code, high-frequency dielectric tensor by linear response in HSE06, polymorph S4, and the hybrid's share of exact exchange
  6.523    0.036   -0.177
  0.036    5.842    0.905
 -0.177    0.905    5.909
3 / trace = 3 / 18.274 = 0.164
Our DFT code warned that the k-mesh looks too coarse for this response.

On the structure relaxed in r2SCAN+EpsX+D4, polymorph S4 (30 atoms, P-1, 11.265 Å³ an atom). The gaps are between the points of a coarse k-mesh, and so are upper limits
method and order                E (eV)        gap (eV)  net moment (μB)  moments (μB)
r2SCAN+EpsX+D4, lowest order    -92657.39119  2.851     16.0             Mn +2.60,+2.53,+2.62,+2.62,+2.53,+2.60 Ni +1.72,-1.66,-1.66
r2SCAN+EpsX+D4, parallel spins  -92657.30263  2.861     24.0             Mn +2.59,+2.54,+2.61,+2.61,+2.54,+2.59 Ni +1.72,+1.70,+1.70
HSE06+D4, lowest order          -92562.2072   2.601     16.0             Mn +2.60,+2.54,+2.62,+2.62,+2.54,+2.60 Ni +1.71,-1.65,-1.65

The lowest order's own cell after that relaxation, and its moments over 0.3 μB, polymorph S4
a =   4.9556  -0.0086   0.0169  (Å; length 4.956)
b =   1.4885   8.1115  -0.0185  (Å; length 8.247)
c =   0.7745   1.7455   8.4022  (Å; length 8.616)
element  fractional position   moment (μB)
Mn       0.8952 0.2487 0.7006  +2.60
Mn       0.4396 0.1251 0.5893  +2.53
Mn       0.2341 0.5483 0.0652  +2.62
Mn       0.7664 0.4522 0.9342  +2.62
Mn       0.5609 0.8754 0.4101  +2.53
Mn       0.1053 0.7517 0.2988  +2.60
Ni       0.5002 0.5002 0.4997  +1.72
Ni       0.3259 0.3547 0.8179  -1.66
Ni       0.6746 0.6458 0.1815  -1.66

### Limits

An order is the lowest only among the collinear ones that were tried, and on the one state of the open shells that they started from. Any temperature is for classical spins with fitted couplings. For an open f shell that isn't half filled, those leave out the shell's large anisotropy, and the temperature is no prediction.

## Charges and bonding of Mn2NiHgO6 in polymorph S4

It is one ordered structure, in space group P-1.

Bader's analysis divides space at the surfaces across which the electron density has no gradient, so that each nucleus has a basin. The basins were found in the density of all electrons, rebuilt from the projector-augmented waves, with the weights of Yu and Trinkle in critic2. The smooth valence density was then added up in them, since a grid can't resolve the cusps at the nuclei.

The cell has 30 atoms, and these vectors in Å, which fix the axes x, y and z and all fractional coordinates: a₁ = (4.9561, -0.0149, 0.0077); a₂ = (1.4780, 8.1486, -0.0233); a₃ = (0.7569, 1.7515, 8.3948). The density is that of r²SCAN+rVV10 in VASP at 600 eV, on a 4×2×2 mesh of k-points, and is tabulated on a grid of 90×144×144 points. A Hubbard U − J of 1.8 eV on the d shell of Mn and 3.2 eV on the d shell of Ni is added, as calculated in VASP for this composition, chosen within the range tried to match HSE06's moment, and the structure is kept as it was relaxed, without a U and with the relaxation's own spins. The spins are in the lowest collinear order that was found for a cell of 30 atoms, with opposed sublattices.

```
       N       E                     dE             d eps       ncg     rms          rms(c)
DAV:   1     0.107258829395E+05    0.10726E+05   -0.14332E+05 14073   0.405E+03
DAV:   2     0.302148015254E+04   -0.77044E+04   -0.71012E+04 12123   0.166E+03
DAV:   3     0.344530904636E+03   -0.26769E+04   -0.24911E+04 16524   0.102E+03
DAV:   4    -0.298966356314E+03   -0.64350E+03   -0.56268E+03 18164   0.609E+02
DAV:   5    -0.491756938763E+03   -0.19279E+03   -0.16557E+03 18108   0.422E+02
DAV:   6    -0.565804339984E+03   -0.74047E+02   -0.67887E+02 18320   0.266E+02    0.868E+01
DAV:   7    -0.410809075126E+03    0.15500E+03   -0.42782E+02 17176   0.334E+02    0.466E+01
DAV:   8    -0.413654509378E+03   -0.28454E+01   -0.14154E+02 18232   0.174E+02    0.308E+01
DAV:   9    -0.417417274840E+03   -0.37628E+01   -0.38651E+01 18032   0.911E+01    0.244E+01
DAV:  10    -0.418886774906E+03   -0.14695E+01   -0.18512E+01 17648   0.588E+01    0.117E+01
DAV:  11    -0.419805473986E+03   -0.91870E+00   -0.74697E+00 18248   0.393E+01    0.696E+00
DAV:  12    -0.419829680969E+03   -0.24207E-01   -0.16100E+00 18256   0.195E+01    0.260E+00
DAV:  13    -0.419764033998E+03    0.65647E-01   -0.59345E-01 18104   0.912E+00    0.163E+00
DAV:  14    -0.419783422116E+03   -0.19388E-01   -0.25133E-01 18288   0.690E+00    0.685E-01
DAV:  15    -0.419786798534E+03   -0.33764E-02   -0.59439E-02 18288   0.337E+00    0.657E-01
DAV:  16    -0.419788349891E+03   -0.15514E-02   -0.18195E-02 18336   0.149E+00    0.275E-01
DAV:  17    -0.419788979384E+03   -0.62949E-03   -0.69425E-03 18336   0.104E+00    0.155E-01
DAV:  18    -0.419789310855E+03   -0.33147E-03   -0.25623E-03 17184   0.621E-01    0.674E-02
DAV:  19    -0.419789473686E+03   -0.16283E-03   -0.10637E-03 15368   0.395E-01    0.448E-02
DAV:  20    -0.419789578091E+03   -0.10440E-03   -0.46670E-04 14328   0.303E-01    0.282E-02
DAV:  21    -0.419789603955E+03   -0.25864E-04   -0.16747E-04 11520   0.148E-01    0.246E-02
DAV:  22    -0.419789651621E+03   -0.47666E-04   -0.67343E-05  9624   0.149E-01    0.190E-02
DAV:  23    -0.419789714108E+03   -0.62487E-04   -0.52880E-05  9848   0.225E-01    0.152E-02
DAV:  24    -0.419789719328E+03   -0.52192E-05   -0.13161E-05  7752   0.826E-02
   1 F= -.41978972E+03 E0= -.41978972E+03  d E =-.476922E-47  mag=    15.9999
```

This is critic2's table, with the atoms in order of atomic number. Volumes are in bohr³, each of 0.14818 Å³. The last column has the valence electrons in each basin, and the columns cp, ncp and mult, which label the sites, aren't used. Nor are Pop and Lap, the sums of the whole density and its Laplacian, which the cusps spoil.

```
* Integrated atomic properties
# Integrable properties 1 to 4
# Id   cp   ncp   Name  Z   mult     Volume            Pop             Lap          electrons
  1    1    1      O    8   --   8.22804479E+01  9.10800274E+00  4.63586950E-01  7.11966196E+00
  2    2    2      O    8   --   8.15417978E+01  9.16269651E+00  2.49967634E+00  7.13032361E+00
  3    3    3      O    8   --   8.31367619E+01  9.06092554E+00 -2.68684804E+01  7.08184677E+00
  4    4    4      O    8   --   7.98224646E+01  9.00649883E+00  1.32613687E+01  7.02823624E+00
  5    5    5      O    8   --   7.91237972E+01  9.08438065E+00 -1.45591438E+00  7.09760225E+00
  6    6    6      O    8   --   6.76966593E+01  9.04266816E+00  5.03577335E+01  7.07220565E+00
  7    7    7      O    8   --   8.38198002E+01  9.05147970E+00  2.64013727E+02  7.07597433E+00
  8    8    3      O    8   --   8.31366474E+01  9.06091243E+00 -2.68688924E+01  7.08184330E+00
  9    9    2      O    8   --   8.15415943E+01  9.16269231E+00  2.51031631E+00  7.13031784E+00
  10   10   7      O    8   --   8.38197905E+01  9.05148038E+00  2.64016775E+02  7.07597508E+00
  11   11   8      O    8   --   7.11988602E+01  9.07601024E+00  5.26355988E-01  7.07176919E+00
  12   12   8      O    8   --   7.11988968E+01  9.07601716E+00  5.26566140E-01  7.07176852E+00
  13   13   4      O    8   --   7.98223701E+01  9.00649874E+00  1.32604952E+01  7.02823675E+00
  14   14   9      O    8   --   8.71211830E+01  9.06366968E+00  7.47003792E+00  7.01033054E+00
  15   15   9      O    8   --   8.71212963E+01  9.06367608E+00  7.46556069E+00  7.01033101E+00
  16   16   1      O    8   --   8.22805553E+01  9.10799782E+00  4.64132901E-01  7.11965769E+00
  17   17   6      O    8   --   6.76966573E+01  9.04266732E+00  5.03427583E+01  7.07220518E+00
  18   18   5      O    8   --   7.91238587E+01  9.08438076E+00 -1.45583344E+00  7.09760058E+00
  19   19   10     Mn   25  --   4.49119493E+01  2.31056925E+01 -2.97686586E-01  1.30058237E+01
  20   20   11     Mn   25  --   4.54772284E+01  2.25310392E+01 -2.76981688E+01  1.30044924E+01
  21   21   12     Mn   25  --   4.50101768E+01  2.24786413E+01 -2.19828217E-01  1.30197472E+01
  22   22   12     Mn   25  --   4.50101702E+01  2.24786420E+01 -2.19881082E-01  1.30197485E+01
  23   23   11     Mn   25  --   4.54772335E+01  2.25310406E+01 -2.76958240E+01  1.30044945E+01
  24   24   10     Mn   25  --   4.49119625E+01  2.31056924E+01 -2.97708512E-01  1.30058281E+01
  25   25   13     Ni   28  --   6.01482142E+01  4.85223664E+01 -1.05419057E+01  1.65948984E+01
  26   26   14     Ni   28  --   5.47364700E+01  2.66522762E+01 -1.17103851E+01  1.66990804E+01
  27   27   14     Ni   28  --   5.47364921E+01  2.66522783E+01 -1.16980425E+01  1.66990850E+01
  28   28   15     Hg   80  --   1.35289451E+02  7.97277441E+01 -4.90486675E+00  1.88373848E+01
  29   29   16     Hg   80  --   1.47832782E+02  2.80611364E+03 -5.20340937E+02  1.88961529E+01
  30   30   15     Hg   80  --   1.35289785E+02  7.97277489E+01 -4.90473620E+00  1.88373802E+01
------------------------------------------------------------------------------------------------
  Sum                            2.29031535E+03  3.36693946E+03 -2.29808617E-08  3.12000003E+02
```

critic2 took 5.9 s, reading the grids included, with 16 threads (Intel(R) Xeon(R) Processor @ 2.80GHz).

The basins hold 312.000 of the cell's 312 valence electrons, and fill 339.39 of its 339.39 Å³. An atom's charge is the valence count that the calculation gives it, less the electrons N in its basin. Its radius is that of a sphere of the basin's volume.

The moments are sums of VASP's spin density in soft-edged spheres round the atoms, as large as can be without overlapping (radii Mn 0.83 Å, Ni 0.91 Å). They miss the spin between the spheres, so they can lie below VASP's projected moments.

| Site | Atoms | Fractional position | Valence | N | Charge (e) | Volume (Å³) | Radius (Å) | Moment in a sphere (μB) |
| --- | --- | --- | --- | --- | --- | --- | --- | --- |
| Mn1 | 2 | 0.897 0.251 0.700 | 15 | 13.006 | +1.994 | 6.66 | 1.17 | +2.59, +2.59 |
| Mn2 | 2 | 0.441 0.126 0.588 | 15 | 13.005 | +1.995 | 6.74 | 1.17 | +2.55, +2.55 |
| Mn3 | 2 | 0.235 0.547 0.066 | 15 | 13.020 | +1.980 | 6.67 | 1.17 | +2.60, +2.60 |
| Ni1 | 1 | 0.500 0.500 0.500 | 18 | 16.595 | +1.405 | 8.91 | 1.29 | +1.71 |
| Ni2 | 2 | 0.326 0.356 0.818 | 18 | 16.699 | +1.301 | 8.11 | 1.25 | -1.66, -1.66 |
| Hg1 | 2 | 0.049 0.806 0.729 | 20 | 18.837 | +1.163 | 20.05 | 1.69 | 0.00, 0.00 |
| Hg2 | 1 | 0.500 0.000 0.000 | 20 | 18.896 | +1.104 | 21.91 | 1.74 | 0.00 |
| O1 | 2 | 0.208 0.342 0.600 | 6 | 7.120 | -1.120 | 12.19 | 1.43 | -0.03, -0.03 |
| O2 | 2 | 0.664 0.458 0.723 | 6 | 7.130 | -1.130 | 12.08 | 1.42 | -0.03, -0.03 |
| O3 | 2 | 0.991 0.252 0.906 | 6 | 7.082 | -1.082 | 12.32 | 1.43 | -0.05, -0.05 |
| O4 | 2 | 0.130 0.051 0.697 | 6 | 7.028 | -1.028 | 11.83 | 1.41 | +0.01, +0.01 |
| O5 | 2 | 0.718 0.265 0.509 | 6 | 7.098 | -1.098 | 11.72 | 1.41 | +0.02, +0.02 |
| O6 | 2 | 0.584 0.142 0.788 | 6 | 7.072 | -1.072 | 10.03 | 1.34 | -0.05, -0.05 |
| O7 | 2 | 0.529 0.650 0.968 | 6 | 7.076 | -1.076 | 12.42 | 1.44 | -0.05, -0.05 |
| O8 | 2 | 0.081 0.562 0.863 | 6 | 7.072 | -1.072 | 10.55 | 1.36 | -0.06, -0.06 |
| O9 | 2 | 0.368 0.091 0.395 | 6 | 7.010 | -1.010 | 12.91 | 1.46 | +0.01, +0.01 |

For an error bar the charges were found again in r²SCAN+U with lighter settings: 500 eV, a 2×2×1 mesh, a grid of 72×120×120 points and no rVV10.

```
* Integrated atomic properties
# Integrable properties 1 to 4
# Id   cp   ncp   Name  Z   mult     Volume            Pop             Lap          electrons
  1    1    1      O    8   --   8.22050660E+01  9.38053300E+00 -1.54723096E+00  7.11732240E+00
  2    2    2      O    8   --   8.15981175E+01  9.15373936E+00 -2.79210139E+00  7.12812952E+00
  3    3    3      O    8   --   8.30425265E+01  9.04883382E+00 -9.74989601E+01  7.07792181E+00
  4    4    4      O    8   --   7.97597820E+01  9.00850265E+00  1.43336584E+01  7.02384586E+00
  5    5    5      O    8   --   7.90882020E+01  9.09339052E+00  9.96214313E-01  7.09538971E+00
  6    6    6      O    8   --   6.77415555E+01  9.06884040E+00 -9.48104821E+01  7.07153285E+00
  7    7    7      O    8   --   8.37773056E+01  9.23667953E+00 -2.40212536E+03  7.07117159E+00
  8    8    3      O    8   --   8.30425265E+01  9.04883382E+00 -9.74989601E+01  7.07792181E+00
  9    9    2      O    8   --   8.15981175E+01  9.15373936E+00 -2.79210139E+00  7.12812952E+00
  10   10   7      O    8   --   8.37773056E+01  9.23667953E+00 -2.40212536E+03  7.07117159E+00
  11   11   8      O    8   --   7.12277668E+01  9.02975190E+00  1.01709804E+00  7.07121369E+00
  12   12   8      O    8   --   7.12277668E+01  9.02975190E+00  1.01709804E+00  7.07121369E+00
  13   13   4      O    8   --   7.97597820E+01  9.00850265E+00  1.43336584E+01  7.02384586E+00
  14   14   9      O    8   --   8.70330056E+01  8.96624348E+00 -2.38749811E+01  7.00599034E+00
  15   15   9      O    8   --   8.70330056E+01  8.96624348E+00 -2.38749899E+01  7.00599034E+00
  16   16   1      O    8   --   8.22050660E+01  9.38053300E+00 -1.54723096E+00  7.11732240E+00
  17   17   6      O    8   --   6.77415555E+01  9.06884040E+00 -9.48104842E+01  7.07153285E+00
  18   18   5      O    8   --   7.90882020E+01  9.09339052E+00  9.96214313E-01  7.09538971E+00
  19   19   10     Mn   25  --   4.49619354E+01  2.29464452E+01  7.15174239E-01  1.30161567E+01
  20   20   11     Mn   25  --   4.56611047E+01  2.21823273E+01  8.25877149E+00  1.30151896E+01
  21   21   12     Mn   25  --   4.50853755E+01  2.36714171E+01  1.09141577E+01  1.30275919E+01
  22   22   12     Mn   25  --   4.50853755E+01  2.36714171E+01  1.09141577E+01  1.30275919E+01
  23   23   11     Mn   25  --   4.56611047E+01  2.21823273E+01  8.25876645E+00  1.30151896E+01
  24   24   10     Mn   25  --   4.49619354E+01  2.29464452E+01  7.15174239E-01  1.30161567E+01
  25   25   13     Ni   28  --   6.02616010E+01  6.72559666E+01  2.10110945E+01  1.65960142E+01
  26   26   14     Ni   28  --   5.46628531E+01  2.56817323E+01 -8.22336697E+01  1.66984125E+01
  27   27   14     Ni   28  --   5.46628531E+01  2.56817323E+01 -8.22336697E+01  1.66984125E+01
  28   28   15     Hg   80  --   1.35184858E+02  7.18300479E+01  2.74947909E+00  1.88329738E+01
  29   29   16     Hg   80  --   1.47994845E+02  4.99369444E+03  5.31078538E+03  1.88983080E+01
  30   30   15     Hg   80  --   1.35184858E+02  7.18300479E+01  2.74947909E+00  1.88329738E+01
------------------------------------------------------------------------------------------------
  Sum                            2.29031535E+03  5.55754737E+03 -1.21359798E-08  3.12000007E+02
```

critic2 took 2.4 s, reading the grids included, with 16 threads (AMD EPYC).

Then they were found with those settings in the hybrid HSE06, with no U.

```
       N       E                     dE             d eps       ncg     rms          rms(c)
DAV:   1    -0.268307020340E+03   -0.26831E+03   -0.42873E+00  5208   0.312E+01    0.278E+00
DAV:   2    -0.268318008035E+03   -0.10988E-01   -0.71079E-01  5712   0.126E+01    0.181E+00
DAV:   3    -0.268321156255E+03   -0.31482E-02   -0.15290E-01  5044   0.688E+00    0.147E+00
DAV:   4    -0.268323355482E+03   -0.21992E-02   -0.10164E-01  5408   0.329E+00    0.115E+00
DAV:   5    -0.268322107183E+03    0.12483E-02   -0.33214E-02  4308   0.209E+00    0.867E-01
DAV:   6    -0.268322932410E+03   -0.82523E-03   -0.19110E-02  4216   0.132E+00    0.668E-01
DAV:   7    -0.268322677599E+03    0.25481E-03   -0.59659E-03  3100   0.123E+00    0.504E-01
DAV:   8    -0.268322484223E+03    0.19338E-03   -0.28866E-03  2584   0.757E-01    0.379E-01
DAV:   9    -0.268322333383E+03    0.15084E-03   -0.15749E-03  2260   0.651E-01    0.284E-01
DAV:  10    -0.268322250298E+03    0.83085E-04   -0.10975E-03  2112   0.572E-01    0.212E-01
DAV:  11    -0.268322211784E+03    0.38514E-04   -0.74236E-04  1992   0.600E-01    0.158E-01
DAV:  12    -0.268322219572E+03   -0.77884E-05   -0.73777E-04  1960   0.519E-01    0.118E-01
DAV:  13    -0.268322246079E+03   -0.26507E-04   -0.61999E-04  1956   0.586E-01    0.879E-02
DAV:  14    -0.268322286840E+03   -0.40760E-04   -0.58937E-04  1940   0.481E-01
   1 F= -.26832229E+03 E0= -.26832229E+03  d E =-.796052E-26  mag=    16.0000
```

```
* Integrated atomic properties
# Integrable properties 1 to 4
# Id   cp   ncp   Name  Z   mult     Volume            Pop             Lap          electrons
  1    1    1      O    8   --   8.21539528E+01  9.38548039E+00 -1.63619333E+00  7.12225565E+00
  2    2    2      O    8   --   8.15683056E+01  9.15853631E+00 -1.86717127E+00  7.13277403E+00
  3    3    3      O    8   --   8.33723819E+01  9.05918273E+00 -7.84694796E+01  7.08813440E+00
  4    4    4      O    8   --   8.00946556E+01  9.02547550E+00  8.53574894E+00  7.04054008E+00
  5    5    5      O    8   --   7.92353160E+01  9.10633312E+00  1.21334757E+00  7.10806513E+00
  6    6    6      O    8   --   6.79280685E+01  9.08389583E+00 -7.47493000E+01  7.08630141E+00
  7    7    7      O    8   --   8.40561040E+01  9.24614903E+00 -2.27679285E+03  7.08057406E+00
  8    8    3      O    8   --   8.33716925E+01  9.05917168E+00 -7.84885984E+01  7.08810857E+00
  9    9    2      O    8   --   8.15676351E+01  9.15852562E+00 -1.86097314E+00  7.13275167E+00
  10   10   7      O    8   --   8.40566906E+01  9.24615593E+00 -2.27680926E+03  7.08059246E+00
  11   11   8      O    8   --   7.13600733E+01  9.04375538E+00  1.66114145E+00  7.08484109E+00
  12   12   8      O    8   --   7.13590932E+01  9.04373955E+00  1.66499905E+00  7.08481289E+00
  13   13   4      O    8   --   8.00946742E+01  9.02547762E+00  8.53806483E+00  7.04054137E+00
  14   14   9      O    8   --   8.73751210E+01  8.98028426E+00 -1.80533847E+01  7.01986877E+00
  15   15   9      O    8   --   8.73751379E+01  8.98028371E+00 -1.80599752E+01  7.01986810E+00
  16   16   1      O    8   --   8.21532190E+01  9.38547306E+00 -1.63287137E+00  7.12223421E+00
  17   17   6      O    8   --   6.79273139E+01  9.08388464E+00 -7.47164662E+01  7.08627770E+00
  18   18   5      O    8   --   7.92352088E+01  9.10633067E+00  1.21349537E+00  7.10806220E+00
  19   19   10     Mn   25  --   4.50275405E+01  2.29257764E+01  7.14114701E-01  1.29955401E+01
  20   20   11     Mn   25  --   4.57390834E+01  2.21636302E+01  8.37345487E+00  1.29965785E+01
  21   21   12     Mn   25  --   4.51539832E+01  2.36513933E+01  1.12542073E+01  1.30076084E+01
  22   22   12     Mn   25  --   4.51540505E+01  2.36514008E+01  1.12539791E+01  1.30076096E+01
  23   23   11     Mn   25  --   4.57391119E+01  2.21636330E+01  8.37115524E+00  1.29965798E+01
  24   24   10     Mn   25  --   4.50274699E+01  2.29257709E+01  7.14111806E-01  1.29955393E+01
  25   25   13     Ni   28  --   6.05358172E+01  6.72652203E+01  1.94746533E+01  1.66055787E+01
  26   26   14     Ni   28  --   5.49575963E+01  2.56946421E+01 -7.84463244E+01  1.67112230E+01
  27   27   14     Ni   28  --   5.49626680E+01  2.56955622E+01 -7.84753572E+01  1.67113795E+01
  28   28   15     Hg   80  --   1.33643764E+02  7.17900323E+01  2.23441055E+00  1.87943059E+01
  29   29   16     Hg   80  --   1.46445805E+02  4.99361915E+03  4.97260620E+03  1.88571549E+01
  30   30   15     Hg   80  --   1.33643821E+02  7.17900300E+01  2.23510857E+00  1.87943054E+01
------------------------------------------------------------------------------------------------
  Sum                            2.29031535E+03  5.55751438E+03  3.37046924E-09  3.12000007E+02
```

The error bar is the root of the sum of the squares of the two changes in each element's mean. It covers the settings and the choice between these two functionals, and not the choice of how to divide space.

| Element | First run (e) | Lighter settings (e) | HSE06 (e) | ± |
| --- | --- | --- | --- | --- |
| Mn | +1.990 | +1.980 | +2.000 | 0.022 |
| Ni | +1.336 | +1.336 | +1.324 | 0.012 |
| Hg | +1.143 | +1.145 | +1.185 | 0.040 |
| O | -1.076 | -1.074 | -1.085 | 0.012 |

Hirshfeld's rule divides space otherwise. It shares the density at each point among the atoms in proportion to their free, neutral densities, and usually gives smaller charges. Here it was applied to the smooth valence density of the first run.

```
* Integrated atomic properties
# Integrable properties 1 to 4
# Id   cp   ncp   Name  Z   mult     Volume            Pop             Lap          electrons
  1    1    1      O    8   --   5.30670955E+01  8.24384336E+00 -2.15152639E+00  6.26278457E+00
  2    2    2      O    8   --   5.27747141E+01  8.28871615E+00 -2.16245119E+00  6.26394776E+00
  3    3    3      O    8   --   5.62067755E+01  8.27573199E+00 -1.93019121E+00  6.30367620E+00
  4    4    4      O    8   --   5.35448178E+01  8.26143299E+00 -1.89640651E+00  6.28805797E+00
  5    5    5      O    8   --   5.19959295E+01  8.26339642E+00 -2.09016443E+00  6.28271343E+00
  6    6    6      O    8   --   4.67977507E+01  8.21418280E+00 -1.43018791E+00  6.24842593E+00
  7    7    7      O    8   --   5.67292115E+01  8.26571992E+00 -1.93976556E+00  6.29715455E+00
  8    8    3      O    8   --   5.62067755E+01  8.27572072E+00 -1.93018293E+00  6.30367333E+00
  9    9    2      O    8   --   5.27747141E+01  8.28871357E+00 -2.16244899E+00  6.26394532E+00
  10   10   7      O    8   --   5.67292115E+01  8.26572038E+00 -1.93976430E+00  6.29715549E+00
  11   11   8      O    8   --   4.79749898E+01  8.24398174E+00 -2.12478165E+00  6.24520063E+00
  12   12   8      O    8   --   4.79749898E+01  8.24398850E+00 -2.12478691E+00  6.24520070E+00
  13   13   4      O    8   --   5.35448178E+01  8.26143363E+00 -1.89640740E+00  6.28805869E+00
  14   14   9      O    8   --   5.83607890E+01  8.35227793E+00 -1.82649707E+00  6.30459107E+00
  15   15   9      O    8   --   5.83607890E+01  8.35228137E+00 -1.82650343E+00  6.30459074E+00
  16   16   1      O    8   --   5.30670955E+01  8.24383778E+00 -2.15152417E+00  6.26278258E+00
  17   17   6      O    8   --   4.67977507E+01  8.21418255E+00 -1.43018692E+00  6.24842580E+00
  18   18   5      O    8   --   5.19959295E+01  8.26339559E+00 -2.09016687E+00  6.28271256E+00
  19   19   10     Mn   25  --   9.49997024E+01  2.47141586E+01  4.23227758E+00  1.46003394E+01
  20   20   11     Mn   25  --   9.74999863E+01  2.41524556E+01  4.28649371E+00  1.46106592E+01
  21   21   12     Mn   25  --   9.32445755E+01  2.40797560E+01  4.14037842E+00  1.46071060E+01
  22   22   12     Mn   25  --   9.32445755E+01  2.40797571E+01  4.14037767E+00  1.46071067E+01
  23   23   11     Mn   25  --   9.74999863E+01  2.41524565E+01  4.28649208E+00  1.46106601E+01
  24   24   10     Mn   25  --   9.49997024E+01  2.47141572E+01  4.23227610E+00  1.46003411E+01
  25   25   13     Ni   28  --   1.03203367E+02  4.95975319E+01  2.57557530E+00  1.76599428E+01
  26   26   14     Ni   28  --   8.58129307E+01  2.77414954E+01  2.79163072E+00  1.77743258E+01
  27   27   14     Ni   28  --   8.58129307E+01  2.77414963E+01  2.79162790E+00  1.77743289E+01
  28   28   15     Hg   80  --   1.60220703E+02  8.02806217E+01  1.48905314E+00  1.93941861E+01
  29   29   16     Hg   80  --   1.68652045E+02  2.80658639E+03 -1.35128779E+00  1.93737286E+01
  30   30   15     Hg   80  --   1.60220703E+02  8.02806237E+01  1.48904894E+00  1.93941808E+01
------------------------------------------------------------------------------------------------
  Sum                            2.29031535E+03  3.36693946E+03 -8.13203791E-08  3.12000003E+02
```

critic2 took 18.3 s, reading the grids included, with 16 threads (Intel(R) Xeon(R) Processor @ 2.80GHz).

| Element | Valence | Mean N | Hirshfeld charge (e) | Bader charge (e) |
| --- | --- | --- | --- | --- |
| Mn | 15 | 14.606 | +0.394 | +1.990 |
| Ni | 18 | 17.736 | +0.264 | +1.336 |
| Hg | 20 | 19.387 | +0.613 | +1.143 |
| O | 6 | 6.277 | -0.277 | -1.076 |

The nominal charges are oxidation states that were assumed with the composition, and not calculated, so they need not be this structure's. Against them the mean Bader charges are Mn +1.99 for +4 (50%), Ni +1.34 for +2 (67%), Hg +1.14 for +2 (57%) and O -1.08 for -2 (54%).

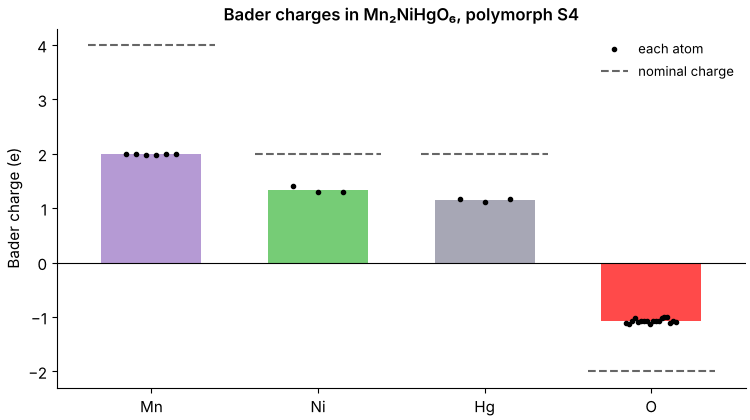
The Bader charge of each atom (dots) and each element's mean (bars), with the assumed nominal charges (dashed).

Neighbours are pairs with no third atom in the sphere that they span, and within 1.2 times either atom's nearest distance, with each distance scaled by the two covalent radii. A contact with under a fifth of the density of the densest one between the same elements is left out, as is one whose line dips twice. Along each pair's straight line the density of all electrons was interpolated, and its least value found. That lies close to the bond critical point of an unbent bond. It is low where closed shells touch, and higher where electrons are shared. Its place divides the distance into two radii.

| Pair | Distance (Å) | In the cell | Least density (e/Å³) | First radius (Å) | Second radius (Å) |
| --- | --- | --- | --- | --- | --- |
| Mn2–O9 | 1.821 | 2 | 0.972 | 0.91 | 0.91 |
| Mn1–O4 | 1.851 | 2 | 0.876 | 0.91 | 0.94 |
| Mn3–O7 | 1.863 | 2 | 0.880 | 0.91 | 0.95 |
| Mn2–O9 | 1.865 | 2 | 0.864 | 0.91 | 0.95 |
| Mn2–O4 | 1.867 | 2 | 0.843 | 0.91 | 0.95 |
| Mn1–O3 | 1.879 | 2 | 0.843 | 0.92 | 0.96 |
| Mn3–O3 | 1.883 | 2 | 0.834 | 0.92 | 0.96 |
| Mn1–O1 | 1.890 | 2 | 0.799 | 0.93 | 0.96 |
| Mn3–O7 | 1.896 | 2 | 0.801 | 0.93 | 0.97 |
| Mn1–O5 | 1.905 | 2 | 0.778 | 0.93 | 0.97 |
| Mn3–O2 | 1.913 | 2 | 0.747 | 0.94 | 0.98 |
| Mn2–O5 | 1.925 | 2 | 0.740 | 0.94 | 0.98 |
| Mn1–O2 | 1.931 | 2 | 0.735 | 0.95 | 0.98 |
| Mn3–O8 | 1.934 | 2 | 0.706 | 0.95 | 0.99 |
| Mn3–O8 | 1.945 | 2 | 0.696 | 0.95 | 0.99 |
| Mn1–O6 | 1.946 | 2 | 0.665 | 0.95 | 0.99 |
| Mn2–O6 | 1.955 | 2 | 0.652 | 0.96 | 1.00 |
| Mn2–O1 | 1.965 | 2 | 0.673 | 0.96 | 1.00 |
| Hg2–O6 | 2.004 | 2 | 0.873 | 1.08 | 0.92 |
| Hg1–O8 | 2.087 | 2 | 0.711 | 1.13 | 0.96 |
| Hg1–O4 | 2.093 | 2 | 0.695 | 1.13 | 0.96 |
| Hg1–O9 | 2.349 | 2 | 0.386 | 1.27 | 1.08 |
| Hg1–O5 | 2.394 | 2 | 0.354 | 1.27 | 1.13 |
| Ni2–O8 | 2.005 | 2 | 0.518 | 0.96 | 1.04 |
| Ni2–O3 | 2.014 | 2 | 0.523 | 0.97 | 1.05 |
| Ni2–O7 | 2.028 | 2 | 0.505 | 0.97 | 1.05 |
| Ni2–O2 | 2.038 | 2 | 0.493 | 0.98 | 1.06 |
| Ni1–O5 | 2.045 | 2 | 0.477 | 0.98 | 1.06 |
| Ni2–O6 | 2.046 | 2 | 0.474 | 0.98 | 1.06 |
| Ni2–O1 | 2.050 | 2 | 0.482 | 0.98 | 1.07 |
| Ni1–O2 | 2.087 | 2 | 0.406 | 1.00 | 1.09 |
| Ni1–O1 | 2.126 | 2 | 0.370 | 1.02 | 1.11 |
| Ni1–Ni2 | 2.867 | 2 | 0.150 | 1.40 | 1.46 |

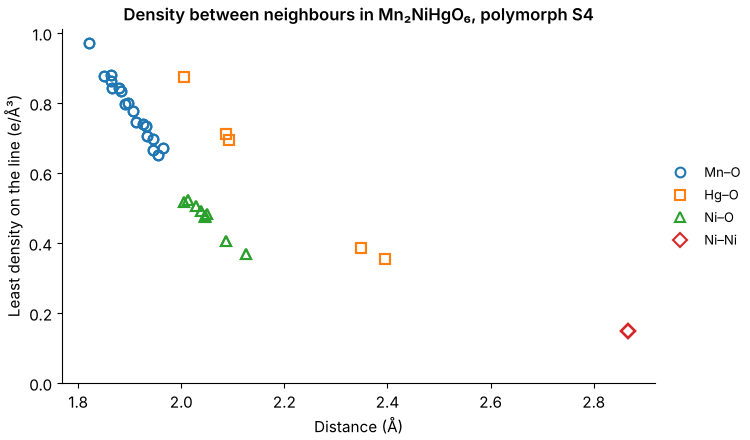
The least electron density on the straight line between each pair of neighbours, against their distance.

This is the density in e/Å³ along the densest contact of each pair of elements, against the share of the way from the first atom to the second.

| Share | Mn–O, 1.82 Å | Hg–O, 2.00 Å | Ni–O, 2.01 Å | Ni–Ni, 2.87 Å |
| --- | --- | --- | --- | --- |
| 0.15 | 21.7 | 78.9 | 29.5 | 14.5 |
| 0.20 | 15.1 | 25 | 15.3 | 4.6 |
| 0.25 | 9.04 | 13 | 6.7 | 1.55 |
| 0.30 | 4.82 | 6.98 | 2.89 | 0.62 |
| 0.35 | 2.57 | 3.65 | 1.34 | 0.31 |
| 0.40 | 1.51 | 1.99 | 0.748 | 0.199 |
| 0.45 | 1.07 | 1.23 | 0.546 | 0.159 |
| 0.50 | 0.972 | 0.927 | 0.534 | 0.15 |
| 0.55 | 1.08 | 0.879 | 0.645 | 0.166 |
| 0.60 | 1.37 | 1.02 | 0.888 | 0.211 |
| 0.65 | 1.86 | 1.38 | 1.31 | 0.326 |
| 0.70 | 2.62 | 1.98 | 2 | 0.634 |
| 0.75 | 3.7 | 2.93 | 3.06 | 1.56 |
| 0.80 | 5.11 | 4.28 | 4.61 | 4.58 |
| 0.85 | 6.95 | 6.01 | 6.58 | 14.4 |

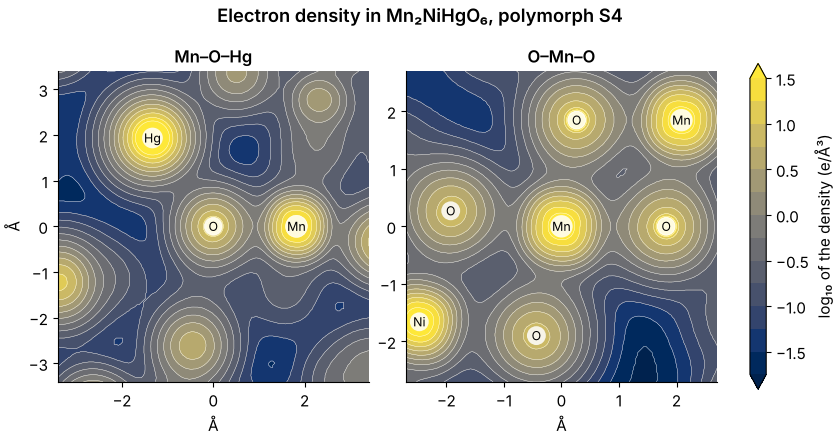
The density of all electrons in planes through Mn–O–Hg and O–Mn–O, with contours a quarter of a decade apart. Atoms within 0.35 Å of a plane are labelled.

The electron localisation function, ELF, is near 1 where electrons pair, 0.5 in a uniform gas, and near 0 between closed shells. It was found from the smooth valence orbitals, as the mean of the two spins', on a grid of 30×50×54 points, so it is only qualitative near a nucleus, and means nothing inside the cores. These are its values along the same lines.

| Share | Mn–O | Hg–O | Ni–O | Ni–Ni |
| --- | --- | --- | --- | --- |
| 0.25 | 0.65 | 0.57 | 0.38 | 0.31 |
| 0.30 | 0.56 | 0.52 | 0.24 | 0.19 |
| 0.35 | 0.40 | 0.42 | 0.15 | 0.11 |
| 0.40 | 0.25 | 0.31 | 0.09 | 0.08 |
| 0.45 | 0.19 | 0.23 | 0.08 | 0.07 |
| 0.50 | 0.30 | 0.21 | 0.20 | 0.07 |
| 0.55 | 0.52 | 0.31 | 0.45 | 0.08 |
| 0.60 | 0.72 | 0.54 | 0.69 | 0.09 |
| 0.65 | 0.82 | 0.73 | 0.82 | 0.12 |
| 0.70 | 0.83 | 0.80 | 0.85 | 0.18 |
| 0.75 | 0.79 | 0.79 | 0.84 | 0.30 |

| Pair | Mean ELF where the density is least |
| --- | --- |
| Mn–O | 0.23 |
| Hg–O | 0.19 |
| Ni–O | 0.13 |
| Ni–Ni | 0.07 |

Its maxima above 0.6 that lie over 0.45 Å from every nucleus mark bonding pairs, lone pairs, or the closed outer shell of an anion or a cation. One this close to a heavy atom can lie inside its core. In a void with almost no density the function is unreliable. Those over 0.5 Å beyond the nearest atom's covalent radius aren't listed. This is the highest beside each site.

| Nearest site | ELF | Fractional position | Distance (Å) | Next nearest | Its distance (Å) |
| --- | --- | --- | --- | --- | --- |
| O9 | 0.88 | 0.567 0.860 0.648 | 0.60 | Mn2 | 2.01 |
| O4 | 0.88 | 0.833 0.960 0.241 | 0.56 | Mn1 | 2.01 |
| O7 | 0.88 | 0.500 0.300 0.093 | 0.60 | Mn3 | 2.17 |
| O3 | 0.88 | 0.967 0.200 0.963 | 0.60 | Mn3 | 2.13 |
| O8 | 0.88 | 0.167 0.520 0.833 | 0.58 | Ni2 | 1.47 |
| O1 | 0.87 | 0.833 0.620 0.463 | 0.60 | Ni1 | 2.04 |
| O2 | 0.87 | 0.300 0.480 0.315 | 0.59 | Ni1 | 2.00 |
| O6 | 0.87 | 0.500 0.800 0.204 | 0.59 | Ni2 | 1.46 |
| O5 | 0.87 | 0.800 0.240 0.463 | 0.59 | Hg1 | 1.84 |
| Mn1 | 0.72 | 0.167 0.740 0.259 | 0.46 | O3 | 1.67 |
| Mn3 | 0.72 | 0.767 0.400 0.963 | 0.46 | O7 | 1.62 |
| Mn2 | 0.72 | 0.467 0.880 0.407 | 0.46 | O5 | 1.64 |
| Hg1 | 0.61 | 0.933 0.140 0.259 | 0.50 | O4 | 1.62 |
| Hg2 | 0.60 | 0.433 0.040 0.963 | 0.51 | O6 | 1.74 |

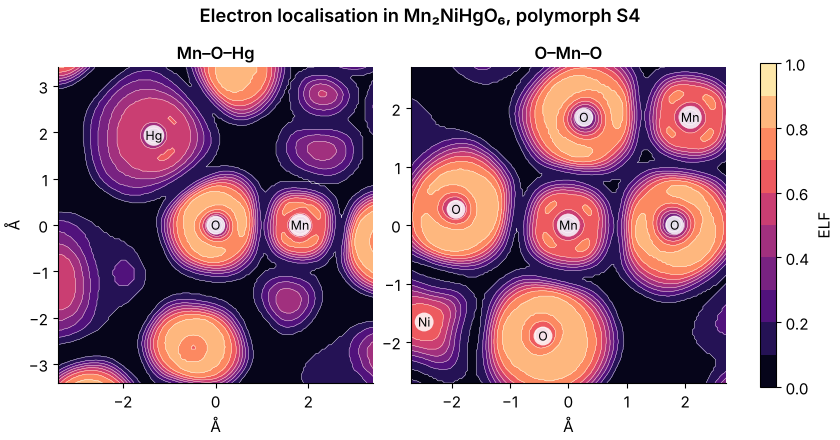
The electron localisation function of the valence electrons in planes through Mn–O–Hg and O–Mn–O. Atoms within 0.35 Å of a plane are labelled, and values inside their cores mean nothing. Any specks or ragged edges where the density is low are numerical noise.

VASP averages an electron's electrostatic energy in the smooth density over a small sphere round each nucleus. Between atoms of one element, a lower energy tends to bind the core electrons more tightly. It isn't a core level, which also feels exchange and correlation, and the true shape of the atom's own shells inside its sphere. So calculated core levels can split by more or less. These are VASP's values in eV, with the atoms in order of atomic number.

```
 average (electrostatic) potential at core
       1-118.8050       2-118.9082       3-118.7120       4-119.0475       5-118.7852
       6-119.6341       7-118.7693       8-118.7119       9-118.9082      10-118.7693
      11-119.4684      12-119.4685      13-119.0475      14-118.6835      15-118.6836
      16-118.8049      17-119.6341      18-118.7852      19 -95.7396      20 -95.6076
      21 -95.7549      22 -95.7549      23 -95.6076      24 -95.7395      25 -88.4683
      26 -87.9406      27 -87.9406      28 -94.7498      29 -95.7099      30 -94.7499
```

| Site | Energy at the core (eV) | Below the element's mean (eV) | Madelung potential of the Bader charges (V) | Of the nominal charges (V) |
| --- | --- | --- | --- | --- |
| Mn1 | -95.740 | +0.04 | -22.58 | -43.85 |
| Mn2 | -95.608 | -0.09 | -22.88 | -44.91 |
| Mn3 | -95.755 | +0.05 | -21.84 | -42.44 |
| Ni1 | -88.468 | +0.35 | -16.46 | -26.35 |
| Ni2 | -87.941 | -0.18 | -14.22 | -22.86 |
| Hg1 | -94.750 | -0.32 | -13.00 | -23.23 |
| Hg2 | -95.710 | +0.64 | -11.56 | -21.38 |
| O1 | -118.805 | -0.17 | +14.32 | +25.53 |
| O2 | -118.908 | -0.07 | +14.89 | +26.58 |
| O3 | -118.712 | -0.27 | +14.20 | +27.04 |
| O4 | -119.047 | +0.07 | +13.12 | +26.00 |
| O5 | -118.785 | -0.19 | +13.76 | +25.10 |
| O6 | -119.634 | +0.65 | +14.36 | +27.09 |
| O7 | -118.769 | -0.21 | +14.17 | +27.16 |
| O8 | -119.468 | +0.49 | +14.45 | +27.36 |
| O9 | -118.684 | -0.30 | +12.41 | +24.87 |

The Madelung potentials are Ewald sums over point charges at the other nuclei. A higher one binds electrons more tightly, but it leaves out the atom's own charge and the shapes of its neighbours, so it need not follow small shifts. Their energy, E = ½ Σ qV, is -10.70 eV per atom with the Bader charges and -37.94 with the nominal ones.

## Thermal expansion and heat capacity of polymorph S4

The phonons here are calculated in the learned interatomic potential that was used for the structure search.

A harmonic crystal doesn't expand. A real one does because its frequencies change with strain, so that straining it can lower the phonons' free energy at the cost of some elastic energy. Two routes are taken. The first expands to first order about the static structure, which gives every direction. The second finds the least of the free energy over several volumes, which also gives the bulk modulus against temperature, but it keeps the static shape of the cell at each volume. Neither includes the change of frequency that the phonons' own amplitudes bring.

### Polymorph S4

The structure (P-1, 30 atoms) was taken from DFT and relaxed again in the learned potential, since phonons need a structure at rest in the forces that are used. Its volume went from 11.313 to 11.354 Å³ per atom, a change of 0.4%, and the furthest that an atom moved within the cell was 0.075 Å. The conventional cell is then a = 4.972, b = 8.282 and c = 8.634 Å, with α = 77.4°, β = 85.0° and γ = 79.5°.

The force constants come from moving each of the 30 atoms of the primitive cell by ±0.02 Å along three axes, in a supercell of 3360 atoms whose shortest repeat is 36.1 Å. On a mesh of 12×8×6 wave vectors, which avoids Γ, the frequencies reach 22.07 THz and average 11.42 THz. The lowest is 0.23 THz, so none is imaginary.

The mesh's modes are spread as follows, per atom of the crystal. Each mode is divided among the elements by their shares of its kinetic energy.

| Frequency (THz) | All | O | Mn | Ni | Hg |
| --- | --- | --- | --- | --- | --- |
| 0.00 to 0.74 | 0.0032 | 0.0005 | 0.0006 | 0.0003 | 0.0017 |
| 0.74 to 1.47 | 0.1093 | 0.0036 | 0.0041 | 0.0023 | 0.0993 |
| 1.47 to 2.21 | 0.1132 | 0.0060 | 0.0065 | 0.0039 | 0.0967 |
| 2.21 to 2.94 | 0.0641 | 0.0134 | 0.0128 | 0.0080 | 0.0299 |
| 2.94 to 3.68 | 0.0720 | 0.0174 | 0.0149 | 0.0129 | 0.0268 |
| 3.68 to 4.41 | 0.0892 | 0.0246 | 0.0202 | 0.0330 | 0.0114 |
| 4.41 to 5.15 | 0.0987 | 0.0300 | 0.0273 | 0.0320 | 0.0094 |
| 5.15 to 5.89 | 0.1179 | 0.0330 | 0.0346 | 0.0431 | 0.0072 |
| 5.89 to 6.62 | 0.1170 | 0.0280 | 0.0341 | 0.0519 | 0.0030 |
| 6.62 to 7.36 | 0.1084 | 0.0289 | 0.0538 | 0.0228 | 0.0029 |
| 7.36 to 8.09 | 0.1096 | 0.0323 | 0.0497 | 0.0253 | 0.0022 |
| 8.09 to 8.83 | 0.0719 | 0.0311 | 0.0275 | 0.0111 | 0.0022 |
| 8.83 to 9.56 | 0.0672 | 0.0358 | 0.0260 | 0.0040 | 0.0014 |
| 9.56 to 10.30 | 0.0648 | 0.0330 | 0.0277 | 0.0035 | 0.0006 |
| 10.30 to 11.04 | 0.1053 | 0.0592 | 0.0380 | 0.0075 | 0.0006 |
| 11.04 to 11.77 | 0.1390 | 0.0907 | 0.0419 | 0.0057 | 0.0007 |
| 11.77 to 12.51 | 0.0921 | 0.0675 | 0.0180 | 0.0064 | 0.0002 |
| 12.51 to 13.24 | 0.1247 | 0.0960 | 0.0161 | 0.0125 | 0.0002 |
| 13.24 to 13.98 | 0.1311 | 0.1126 | 0.0114 | 0.0071 | 0.0001 |
| 13.98 to 14.71 | 0.1515 | 0.1390 | 0.0108 | 0.0016 | 0.0001 |
| 14.71 to 15.45 | 0.2041 | 0.1879 | 0.0149 | 0.0012 | 0.0001 |
| 15.45 to 16.19 | 0.1573 | 0.1370 | 0.0195 | 0.0007 | 0.0002 |
| 16.19 to 16.92 | 0.1175 | 0.0980 | 0.0186 | 0.0007 | 0.0002 |
| 16.92 to 17.66 | 0.0970 | 0.0790 | 0.0173 | 0.0005 | 0.0001 |
| 17.66 to 18.39 | 0.1182 | 0.0999 | 0.0175 | 0.0007 | 0.0001 |
| 18.39 to 19.13 | 0.0895 | 0.0745 | 0.0144 | 0.0005 | 0.0001 |
| 19.13 to 19.87 | 0.0929 | 0.0820 | 0.0102 | 0.0004 | 0.0004 |
| 19.87 to 20.60 | 0.0399 | 0.0368 | 0.0026 | 0.0001 | 0.0004 |
| 20.60 to 21.34 | 0.0749 | 0.0680 | 0.0065 | 0.0001 | 0.0003 |
| 21.34 to 22.07 | 0.0583 | 0.0543 | 0.0025 | 0.0001 | 0.0015 |

#### Heat capacity and entropy

With x = hν/kT, a mode adds k·x²eˣ/(eˣ − 1)² to the heat capacity, k[x/(eˣ − 1) − ln(1 − e⁻ˣ)] to the entropy, and hν/2 + kT ln(1 − e⁻ˣ) to the free energy. These are averaged over the mesh, and given per atom. The mean square frequency is 163.65 THz², which corresponds to a Debye temperature of (h/k)·√(5⟨ν²⟩/3) = 793 K.

| T (K) | Free energy (meV) | Energy (meV) | Entropy (k) | Cv (k) | Cv (J/(g K)) |
| --- | --- | --- | --- | --- | --- |
| 0 | 70.83 | 70.83 | 0.0000 | 0.0000 | 0.0000 |
| 30 | 70.76 | 71.01 | 0.0970 | 0.1844 | 0.0330 |
| 40 | 70.65 | 71.20 | 0.1614 | 0.2677 | 0.0479 |
| 50 | 70.48 | 71.47 | 0.2303 | 0.3534 | 0.0632 |
| 75 | 69.79 | 72.47 | 0.4156 | 0.5776 | 0.1032 |
| 100 | 68.68 | 73.97 | 0.6136 | 0.8119 | 0.1451 |
| 125 | 67.14 | 75.97 | 0.8205 | 1.0509 | 0.1878 |
| 150 | 65.14 | 78.49 | 1.0328 | 1.2831 | 0.2294 |
| 200 | 59.77 | 84.93 | 1.4598 | 1.6889 | 0.3019 |
| 250 | 52.58 | 92.90 | 1.8716 | 1.9981 | 0.3572 |
| 300 | 43.68 | 102.02 | 2.2569 | 2.2235 | 0.3974 |
| 350 | 33.18 | 111.98 | 2.6126 | 2.3870 | 0.4267 |
| 400 | 21.21 | 122.53 | 2.9396 | 2.5070 | 0.4481 |
| 450 | 7.88 | 133.54 | 3.2403 | 2.5965 | 0.4641 |
| 500 | −6.68 | 144.88 | 3.5175 | 2.6647 | 0.4763 |
| 600 | −39.18 | 168.28 | 4.0124 | 2.7590 | 0.4932 |
| 700 | −75.65 | 192.33 | 4.4425 | 2.8191 | 0.5039 |
| 800 | −115.60 | 216.81 | 4.8218 | 2.8595 | 0.5111 |
| 900 | −158.63 | 241.58 | 5.1603 | 2.8879 | 0.5162 |
| 1000 | −204.44 | 266.56 | 5.4657 | 2.9086 | 0.5199 |

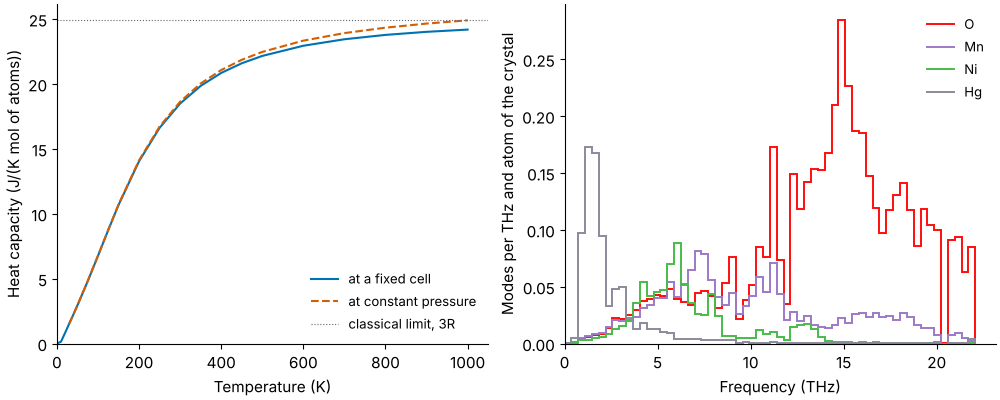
The lattice's heat capacity in S4 (left), and the density of the phonons from which it comes, divided among the elements by their shares of each mode's kinetic energy (right).

#### Stiffness

The cell was strained by ±0.6% in each of the six Voigt directions, with shears as engineering strains, and its atoms were relaxed each time. x, y and z are the Cartesian axes in which the conventional cell's unit vectors are a = (1.000, 0.000, 0.000), b = (0.182, 0.983, 0.000), c = (0.087, 0.206, 0.975). Stresses are in GPa, and positive in tension.

| Strain | xx | yy | zz | yz | xz | xy | Energy (meV/atom) | Largest shift (Å) |
| --- | --- | --- | --- | --- | --- | --- | --- | --- |
| +xx | 1.466 | 0.458 | 0.412 | 0.051 | −0.008 | 0.014 | 0.312 | 0.008 |
| −xx | −1.497 | −0.477 | −0.430 | −0.051 | 0.010 | −0.018 | 0.317 | 0.009 |
| +yy | 0.459 | 1.207 | 0.727 | 0.124 | −0.024 | 0.056 | 0.256 | 0.010 |
| −yy | −0.477 | −1.218 | −0.755 | −0.123 | 0.026 | −0.062 | 0.258 | 0.010 |
| +zz | 0.411 | 0.732 | 0.976 | 0.043 | −0.072 | 0.019 | 0.209 | 0.021 |
| −zz | −0.429 | −0.748 | −1.004 | −0.043 | 0.068 | −0.020 | 0.212 | 0.020 |
| +yz | 0.050 | 0.125 | 0.043 | 0.462 | −0.005 | −0.053 | 0.098 | 0.007 |
| −yz | −0.055 | −0.125 | −0.043 | −0.464 | 0.004 | 0.053 | 0.098 | 0.007 |
| +xz | −0.013 | −0.027 | −0.070 | −0.003 | 0.301 | 0.217 | 0.064 | 0.010 |
| −xz | 0.011 | 0.026 | 0.070 | 0.006 | −0.305 | −0.217 | 0.065 | 0.010 |
| +xy | 0.020 | 0.064 | 0.019 | −0.052 | 0.215 | 0.278 | 0.059 | 0.012 |
| −xy | −0.014 | −0.055 | −0.015 | 0.053 | −0.215 | −0.284 | 0.059 | 0.012 |

Each column of the stiffness is the difference between two such stresses over 0.012. So C₁₁ = (1.466 − (−1.497))/0.012 = 246.9 GPa. Making the matrix symmetric and giving it the relaxed structure's symmetry changes no entry by more than 0.3 GPa.

| C (GPa) | xx | yy | zz | yz | xz | xy |
| --- | --- | --- | --- | --- | --- | --- |
| xx | 246.9 | 77.9 | 70.1 | 8.6 | −1.7 | 2.7 |
| yy | 77.9 | 202.1 | 123.4 | 20.7 | −4.3 | 9.9 |
| zz | 70.1 | 123.4 | 165.0 | 7.1 | −11.7 | 3.0 |
| yz | 8.6 | 20.7 | 7.1 | 77.2 | −0.8 | −8.8 |
| xz | −1.7 | −4.3 | −11.7 | −0.8 | 50.5 | 35.9 |
| xy | 2.7 | 9.9 | 3.0 | −8.8 | 35.9 | 46.8 |

Its least eigenvalue is 11.3 GPa, so it resists every strain. Its inverse is the compliance S, and one over the sum of S's upper left nine entries is the static bulk modulus under even pressure, 118.5 GPa.

#### Grüneisen parameters

The force constants were calculated again in each of the twelve strained cells. A mode with eigenvector e and angular frequency ω then has γᵢ = −⟨e|∂D/∂εᵢ|e⟩/(2ω²) = −∂ln ω/∂εᵢ, where D is the dynamical matrix, and its volume parameter is the mean of γ along x, y and z. The optical modes at Γ are these. Modes within 0.005 THz share their mean. No separate long-range electric term is added to the phonons, so the splitting of longitudinal from transverse optical modes is missing at Γ and rough near it.

| Mode | THz | Mostly | γ xx | γ yy | γ zz | γ volume |
| --- | --- | --- | --- | --- | --- | --- |
| 4 | 1.15 | Hg 86% | 1.14 | 1.61 | 2.26 | 1.67 |
| 5 | 1.36 | Hg 98% | 3.97 | 0.42 | 3.74 | 2.71 |
| 6 | 1.51 | Hg 70% | 4.28 | −2.14 | 2.56 | 1.57 |
| 7 | 1.69 | Hg 84% | −2.07 | −1.90 | 1.19 | −0.93 |
| 8 | 1.90 | Hg 98% | 0.53 | 1.16 | 2.20 | 1.30 |
| 9 | 2.09 | Hg 67% | 0.17 | −0.11 | 2.19 | 0.75 |
| 10 | 3.01 | Hg 66% | 1.39 | 0.68 | 1.31 | 1.12 |
| 11 | 3.10 | Hg 32% | 0.43 | −0.68 | 0.49 | 0.08 |
| 12 | 3.47 | O 39% | 0.34 | 0.02 | −0.39 | −0.01 |
| 13 | 4.11 | Ni 57% | 2.36 | 2.17 | 1.34 | 1.95 |
| 14 | 4.35 | Hg 40% | 1.69 | 1.48 | 2.42 | 1.86 |
| 15 | 4.59 | Ni 29% | 2.21 | 1.76 | 1.52 | 1.83 |
| 16 | 4.78 | Ni 49% | 0.79 | 0.42 | 1.11 | 0.77 |
| 17 | 5.33 | Ni 29% | 1.40 | 1.27 | 2.24 | 1.64 |
| 18 | 5.34 | O 59% | 0.57 | 0.46 | 0.34 | 0.46 |
| 19 | 5.70 | Mn 49% | 0.72 | 0.63 | 1.47 | 0.94 |
| 20 | 5.90 | Ni 50% | 0.57 | 1.04 | 1.23 | 0.95 |
| 21 | 6.03 | Ni 51% | 0.60 | 0.82 | 0.68 | 0.70 |
| 22 | 6.11 | Ni 70% | 0.57 | 0.39 | 1.64 | 0.87 |
| 23 | 6.46 | Mn 52% | 0.44 | 0.44 | 0.83 | 0.57 |
| 24 | 6.78 | Mn 52% | 0.45 | 0.65 | 0.38 | 0.49 |
| 25 | 6.89 | Mn 43% | 0.99 | 0.48 | 0.75 | 0.74 |
| 26 | 7.07 | O 51% | 0.20 | 0.63 | 0.25 | 0.36 |
| 27 | 7.35 | Mn 51% | 0.64 | 0.90 | 0.71 | 0.75 |
| 28 | 7.42 | Mn 92% | 0.30 | 0.20 | 0.45 | 0.31 |
| 29 | 7.68 | Ni 44% | 0.98 | 0.61 | 1.62 | 1.07 |
| 30 | 7.85 | Ni 46% | 0.82 | 0.68 | 0.40 | 0.63 |
| 31 | 8.14 | Ni 59% | 0.83 | 1.25 | 0.91 | 1.00 |
| 32 | 8.84 | O 60% | 0.64 | 0.62 | 0.63 | 0.63 |
| 33 | 9.10 | O 80% | 0.27 | 0.62 | 0.58 | 0.49 |
| 34 | 9.81 | Mn 48% | 1.01 | 1.05 | 0.76 | 0.94 |
| 35 | 9.90 | O 59% | 0.50 | 0.74 | 0.60 | 0.61 |
| 36 | 10.06 | O 50% | 1.02 | 0.64 | 0.46 | 0.71 |
| 37 | 10.46 | O 68% | 1.23 | 0.70 | 0.86 | 0.93 |
| 38 | 10.86 | O 83% | 1.16 | 0.98 | 1.02 | 1.05 |
| 39 | 11.00 | Mn 50% | 1.05 | 0.47 | 0.52 | 0.68 |
| 40 | 11.12 | O 51% | 0.97 | 0.67 | 0.49 | 0.71 |
| 41 | 11.14 | O 53% | 1.16 | 0.70 | 0.60 | 0.82 |
| 42 | 11.36 | Mn 52% | 0.89 | 1.04 | 0.73 | 0.89 |
| 43 | 11.37 | O 81% | 1.54 | 0.32 | 0.57 | 0.81 |
| 44 | 11.92 | Mn 59% | 0.60 | 0.69 | 0.40 | 0.56 |
| 45 | 12.25 | O 80% | 0.90 | 1.47 | 0.58 | 0.99 |
| 46 | 12.27 | O 74% | 1.23 | 0.97 | 1.03 | 1.07 |
| 47 | 12.42 | O 76% | 0.97 | 1.06 | 0.98 | 1.00 |
| 48 | 12.66 | O 84% | 0.49 | 2.34 | 0.15 | 0.99 |
| 49 | 13.03 | O 77% | 1.52 | 0.48 | 0.68 | 0.90 |
| 50 | 13.11 | O 77% | 1.55 | 0.59 | 0.51 | 0.88 |
| 51 | 13.29 | O 79% | 0.93 | 1.02 | 0.89 | 0.95 |
| 52 | 13.49 | O 84% | 1.14 | 1.09 | 0.75 | 0.99 |
| 53 | 13.65 | O 93% | 1.13 | 1.09 | 0.66 | 0.96 |
| 54 | 13.71 | O 89% | 1.58 | 1.06 | 0.86 | 1.17 |
| 55 | 14.05 | O 96% | 1.44 | 0.90 | 0.87 | 1.07 |
| 56 | 14.23 | O 83% | 1.17 | 1.19 | 1.18 | 1.18 |
| 57 | 14.38 | O 96% | 1.15 | 1.10 | 1.03 | 1.09 |
| 58 | 14.51 | O 95% | 1.27 | 0.98 | 0.92 | 1.06 |
| 59 | 14.70 | O 94% | 1.33 | 0.95 | 0.84 | 1.04 |
| 60 | 14.77 | O 89% | 1.00 | 0.67 | 0.64 | 0.77 |
| 61 | 14.98 | O 92% | 0.92 | 1.03 | 1.07 | 1.01 |
| 62 | 15.06 | O 88% | 0.92 | 0.91 | 1.24 | 1.02 |
| 63 | 15.09 | O 96% | 1.17 | 0.76 | 0.65 | 0.86 |
| 64 | 15.38 | O 92% | 1.21 | 0.67 | 0.77 | 0.89 |
| 65 | 15.42 | O 94% | 1.31 | 1.18 | 1.30 | 1.26 |
| 66 | 15.45 | O 87% | 0.86 | 1.27 | 1.04 | 1.06 |
| 67 | 15.57 | O 77% | 1.02 | 0.97 | 0.71 | 0.90 |
| 68 | 15.81 | O 77% | 1.29 | 1.18 | 0.96 | 1.14 |
| 69 | 15.99 | O 95% | 1.44 | 1.13 | 0.73 | 1.10 |
| 70 | 16.01 | O 89% | 1.46 | 1.23 | 1.23 | 1.31 |
| 71 | 16.14 | O 95% | 1.43 | 0.81 | 0.90 | 1.05 |
| 72 | 16.33 | O 88% | 1.68 | 1.03 | 1.09 | 1.27 |
| 73 | 16.85 | O 77% | 1.23 | 1.15 | 1.21 | 1.20 |
| 74 | 17.17 | O 76% | 0.92 | 1.26 | 0.75 | 0.97 |
| 75 | 17.19 | O 79% | 0.24 | 0.78 | 0.54 | 0.52 |
| 76 | 17.43 | O 79% | 0.77 | 0.75 | 0.72 | 0.75 |
| 77 | 17.64 | O 86% | 0.67 | 0.65 | 0.84 | 0.72 |
| 78 | 17.88 | O 88% | 0.63 | 0.47 | 0.49 | 0.53 |
| 79 | 18.23 | O 93% | 0.93 | 0.63 | 0.55 | 0.70 |
| 80 | 18.27 | O 83% | 1.48 | 0.86 | 1.29 | 1.21 |
| 81 | 18.58 | O 85% | 1.00 | 1.22 | 0.87 | 1.03 |
| 82 | 18.80 | O 79% | 1.22 | 1.10 | 0.84 | 1.05 |
| 83 | 19.03 | O 86% | 0.94 | 1.32 | 0.93 | 1.06 |
| 84 | 19.33 | O 96% | 0.96 | 1.30 | 0.72 | 0.99 |
| 85 | 19.52 | O 84% | 1.16 | 1.57 | 1.11 | 1.28 |
| 86 | 20.06 | O 97% | 1.07 | 1.78 | 1.00 | 1.28 |
| 87 | 20.80 | O 90% | 0.98 | 1.17 | 1.23 | 1.13 |
| 88 | 20.98 | O 90% | 1.05 | 1.61 | 1.12 | 1.26 |
| 89 | 21.43 | O 95% | 0.91 | 0.84 | 1.43 | 1.06 |
| 90 | 21.92 | O 93% | 0.81 | 0.57 | 1.71 | 1.03 |

Over the whole mesh, with the branches numbered by frequency at each wave vector:

| Branch | Range (THz) | Mean γ | Its standard deviation | Heat capacity at 300 K (k) | Mostly |
| --- | --- | --- | --- | --- | --- |
| 1 | 0.23 to 1.09 | 1.78 | 0.74 | 0.998 | Hg 89% |
| 2 | 0.44 to 1.30 | 1.25 | 0.41 | 0.997 | Hg 90% |
| 3 | 0.72 to 1.42 | 1.44 | 0.45 | 0.996 | Hg 92% |
| 4 | 1.16 to 1.59 | 0.21 | 0.94 | 0.995 | Hg 92% |
| 5 | 1.35 to 1.86 | 0.82 | 0.59 | 0.994 | Hg 89% |
| 6 | 1.53 to 1.93 | 0.92 | 0.42 | 0.993 | Hg 89% |
| 7 | 1.70 to 2.82 | 0.71 | 0.38 | 0.990 | Hg 67% |
| 8 | 1.89 to 3.16 | 0.61 | 0.29 | 0.986 | Hg 48% |
| 9 | 2.10 to 3.36 | 0.82 | 0.26 | 0.982 | Hg 49% |
| 10 | 2.46 to 3.66 | 0.68 | 0.34 | 0.979 | Hg 32% |
| 11 | 2.83 to 4.06 | 0.87 | 0.59 | 0.974 | Ni 30% |
| 12 | 3.23 to 4.48 | 0.96 | 0.61 | 0.969 | Ni 31% |
| 13 | 3.57 to 4.66 | 1.24 | 0.74 | 0.964 | Ni 38% |
| 14 | 3.94 to 4.94 | 1.04 | 0.57 | 0.959 | Ni 32% |
| 15 | 4.19 to 5.20 | 1.04 | 0.65 | 0.955 | Ni 32% |
| 16 | 4.36 to 5.29 | 1.19 | 0.67 | 0.951 | Ni 34% |
| 17 | 4.69 to 5.45 | 0.93 | 0.38 | 0.946 | Ni 35% |
| 18 | 5.01 to 5.68 | 0.83 | 0.28 | 0.941 | Ni 33% |
| 19 | 5.41 to 5.83 | 0.68 | 0.23 | 0.935 | Ni 38% |
| 20 | 5.57 to 6.00 | 0.65 | 0.19 | 0.931 | Ni 41% |
| 21 | 5.79 to 6.21 | 0.75 | 0.23 | 0.927 | Ni 52% |
| 22 | 5.95 to 6.46 | 0.69 | 0.21 | 0.923 | Ni 49% |
| 23 | 6.05 to 6.79 | 0.60 | 0.18 | 0.917 | Ni 38% |
| 24 | 6.27 to 6.89 | 0.77 | 0.18 | 0.912 | Mn 44% |
| 25 | 6.48 to 7.18 | 0.74 | 0.21 | 0.906 | Mn 45% |
| 26 | 6.77 to 7.31 | 0.67 | 0.18 | 0.899 | Mn 52% |
| 27 | 7.00 to 7.54 | 0.63 | 0.17 | 0.894 | Mn 56% |
| 28 | 7.20 to 7.80 | 0.65 | 0.13 | 0.888 | Mn 51% |
| 29 | 7.44 to 8.00 | 0.72 | 0.15 | 0.881 | Mn 40% |
| 30 | 7.60 to 8.23 | 0.80 | 0.13 | 0.876 | Mn 41% |
| 31 | 7.96 to 8.50 | 0.95 | 0.13 | 0.868 | Mn 39% |
| 32 | 8.26 to 8.92 | 0.73 | 0.11 | 0.855 | O 51% |
| 33 | 8.57 to 9.20 | 0.66 | 0.16 | 0.846 | O 65% |
| 34 | 8.79 to 9.79 | 0.81 | 0.15 | 0.837 | O 48% |
| 35 | 9.00 to 9.89 | 0.80 | 0.09 | 0.826 | O 47% |
| 36 | 9.76 to 10.36 | 0.79 | 0.09 | 0.807 | O 50% |
| 37 | 10.10 to 10.66 | 0.83 | 0.11 | 0.798 | O 59% |
| 38 | 10.31 to 10.86 | 0.90 | 0.09 | 0.792 | O 56% |
| 39 | 10.49 to 11.08 | 0.86 | 0.14 | 0.785 | Mn 46% |
| 40 | 10.84 to 11.25 | 0.83 | 0.07 | 0.776 | O 68% |
| 41 | 11.02 to 11.34 | 0.81 | 0.09 | 0.770 | O 69% |
| 42 | 11.17 to 11.43 | 0.83 | 0.07 | 0.766 | O 69% |
| 43 | 11.30 to 11.67 | 0.80 | 0.07 | 0.761 | O 68% |
| 44 | 11.59 to 11.97 | 0.76 | 0.08 | 0.751 | O 50% |
| 45 | 12.04 to 12.31 | 1.01 | 0.08 | 0.736 | O 82% |
| 46 | 12.18 to 12.42 | 1.03 | 0.07 | 0.731 | O 76% |
| 47 | 12.42 to 12.70 | 0.93 | 0.06 | 0.722 | O 70% |
| 48 | 12.66 to 12.82 | 0.97 | 0.04 | 0.715 | O 82% |
| 49 | 12.96 to 13.12 | 0.94 | 0.06 | 0.705 | O 76% |
| 50 | 13.04 to 13.28 | 0.86 | 0.09 | 0.701 | O 79% |
| 51 | 13.18 to 13.46 | 0.98 | 0.07 | 0.694 | O 82% |
| 52 | 13.39 to 13.63 | 1.06 | 0.08 | 0.687 | O 86% |
| 53 | 13.55 to 13.79 | 1.07 | 0.12 | 0.681 | O 87% |
| 54 | 13.67 to 14.02 | 1.07 | 0.10 | 0.675 | O 88% |
| 55 | 14.01 to 14.19 | 1.04 | 0.09 | 0.667 | O 93% |
| 56 | 14.15 to 14.42 | 1.04 | 0.07 | 0.659 | O 90% |
| 57 | 14.28 to 14.58 | 1.06 | 0.07 | 0.653 | O 91% |
| 58 | 14.44 to 14.68 | 1.06 | 0.08 | 0.649 | O 93% |
| 59 | 14.59 to 14.88 | 1.01 | 0.06 | 0.642 | O 92% |
| 60 | 14.68 to 14.96 | 0.90 | 0.08 | 0.639 | O 91% |
| 61 | 14.86 to 15.04 | 0.92 | 0.08 | 0.634 | O 92% |
| 62 | 14.94 to 15.14 | 0.92 | 0.08 | 0.631 | O 93% |
| 63 | 15.05 to 15.28 | 0.93 | 0.08 | 0.626 | O 93% |
| 64 | 15.15 to 15.44 | 1.02 | 0.09 | 0.621 | O 92% |
| 65 | 15.30 to 15.60 | 1.08 | 0.07 | 0.616 | O 90% |
| 66 | 15.44 to 15.70 | 1.10 | 0.09 | 0.613 | O 89% |
| 67 | 15.55 to 15.89 | 1.09 | 0.11 | 0.605 | O 86% |
| 68 | 15.75 to 16.11 | 1.04 | 0.13 | 0.598 | O 86% |
| 69 | 15.85 to 16.22 | 1.07 | 0.13 | 0.593 | O 86% |
| 70 | 15.96 to 16.47 | 1.01 | 0.13 | 0.587 | O 87% |
| 71 | 16.12 to 16.61 | 1.04 | 0.11 | 0.580 | O 85% |
| 72 | 16.34 to 16.89 | 1.10 | 0.15 | 0.572 | O 83% |
| 73 | 16.58 to 17.02 | 1.01 | 0.18 | 0.565 | O 80% |
| 74 | 16.84 to 17.41 | 0.86 | 0.13 | 0.555 | O 79% |
| 75 | 17.00 to 17.53 | 0.84 | 0.10 | 0.546 | O 82% |
| 76 | 17.24 to 17.83 | 0.89 | 0.11 | 0.538 | O 84% |
| 77 | 17.58 to 18.05 | 0.79 | 0.17 | 0.529 | O 85% |
| 78 | 17.82 to 18.23 | 0.76 | 0.14 | 0.522 | O 84% |
| 79 | 18.04 to 18.42 | 0.81 | 0.14 | 0.514 | O 84% |
| 80 | 18.24 to 18.66 | 0.95 | 0.10 | 0.508 | O 83% |
| 81 | 18.48 to 19.06 | 0.94 | 0.10 | 0.499 | O 83% |
| 82 | 18.71 to 19.23 | 1.02 | 0.07 | 0.492 | O 84% |
| 83 | 19.04 to 19.46 | 1.06 | 0.08 | 0.478 | O 89% |
| 84 | 19.31 to 19.77 | 1.07 | 0.06 | 0.470 | O 89% |
| 85 | 19.46 to 20.04 | 1.14 | 0.08 | 0.462 | O 86% |
| 86 | 19.95 to 20.17 | 1.24 | 0.04 | 0.452 | O 93% |
| 87 | 20.60 to 20.93 | 1.22 | 0.04 | 0.428 | O 92% |
| 88 | 20.90 to 21.33 | 1.17 | 0.03 | 0.418 | O 89% |
| 89 | 21.21 to 21.69 | 1.07 | 0.02 | 0.408 | O 93% |
| 90 | 21.81 to 22.07 | 1.03 | 0.01 | 0.392 | O 94% |

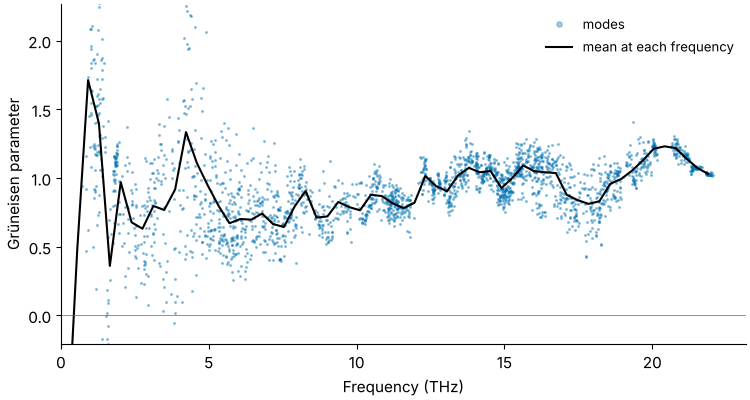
The volume Grüneisen parameters of 2,500 modes of S4 picked at random from the mesh, of which 35 lie outside the plot. A positive one softens as the crystal swells. Modes with a negative one hold 1.3% of the heat capacity at 300 K.

#### Expansion to first order

Warming at a fixed cell builds up a thermal pressure, positive in compression, whose slope with temperature is Σ c·γᵢ/V over the modes, where c is a mode's heat capacity. Letting the cell yield turns that into α = S·Σ c·γ/V. At 300 K, Cv = 2.2235 k per atom and V = 11.354 Å³ per atom, so Cv/V = 2.7037 MPa/K.

| Direction | γ, weighted by heat capacity | Thermal pressure's slope (MPa/K) | α (10⁻⁶/K) |
| --- | --- | --- | --- |
| xx | 0.997 | 2.696 | 7.13 |
| yy | 0.743 | 2.009 | −0.37 |
| zz | 0.988 | 2.671 | 15.60 |
| yz | 0.087 | 0.235 | −1.89 |
| xz | −0.005 | −0.012 | 22.48 |
| xy | −0.132 | −0.358 | −26.60 |

The first three add up to a volume coefficient of 22.4×10⁻⁶/K, and the shears are engineering strains. The tensor's principal values are −11.9, 7.9, 26.4×10⁻⁶/K. Zero-point motion alone swells the static cell by 0.73% in volume. The heat capacity at constant pressure adds T·V·α·C·α, which is 0.0170 k per atom at 300 K.

| T (K) | γ = αBV/Cv | α along a (10⁻⁶/K) | along b | along c | α volume | Volume over the static one (%) | Cp (J/(K mol of atoms)) |
| --- | --- | --- | --- | --- | --- | --- | --- |
| 30 | 2.264 | 0.69 | −6.17 | 6.08 | 4.28 | 0.739 | 1.536 |
| 40 | 1.951 | 0.93 | −7.16 | 7.39 | 5.36 | 0.744 | 2.230 |
| 50 | 1.724 | 1.18 | −7.64 | 8.28 | 6.25 | 0.750 | 2.945 |
| 75 | 1.391 | 1.80 | −8.02 | 9.82 | 8.25 | 0.768 | 4.814 |
| 100 | 1.225 | 2.48 | −7.93 | 10.95 | 10.21 | 0.791 | 6.769 |
| 125 | 1.132 | 3.21 | −7.61 | 11.91 | 12.21 | 0.819 | 8.765 |
| 150 | 1.077 | 3.96 | −7.18 | 12.75 | 14.18 | 0.852 | 10.706 |
| 200 | 1.020 | 5.31 | −6.26 | 14.14 | 17.67 | 0.932 | 14.109 |
| 250 | 0.994 | 6.35 | −5.48 | 15.16 | 20.38 | 1.027 | 16.715 |
| 300 | 0.980 | 7.11 | −4.89 | 15.91 | 22.36 | 1.134 | 18.628 |
| 350 | 0.972 | 7.65 | −4.45 | 16.45 | 23.81 | 1.250 | 20.029 |
| 400 | 0.967 | 8.06 | −4.12 | 16.85 | 24.88 | 1.372 | 21.069 |
| 450 | 0.964 | 8.36 | −3.87 | 17.14 | 25.68 | 1.498 | 21.856 |
| 500 | 0.962 | 8.58 | −3.68 | 17.37 | 26.29 | 1.628 | 22.465 |
| 600 | 0.959 | 8.90 | −3.42 | 17.68 | 27.14 | 1.896 | 23.332 |
| 700 | 0.957 | 9.10 | −3.25 | 17.88 | 27.68 | 2.170 | 23.914 |
| 800 | 0.956 | 9.23 | −3.13 | 18.02 | 28.04 | 2.449 | 24.331 |
| 900 | 0.955 | 9.33 | −3.05 | 18.11 | 28.30 | 2.731 | 24.647 |
| 1000 | 0.954 | 9.40 | −2.99 | 18.18 | 28.48 | 3.015 | 24.898 |

Under 30 K the mesh is too coarse for the few modes that count.

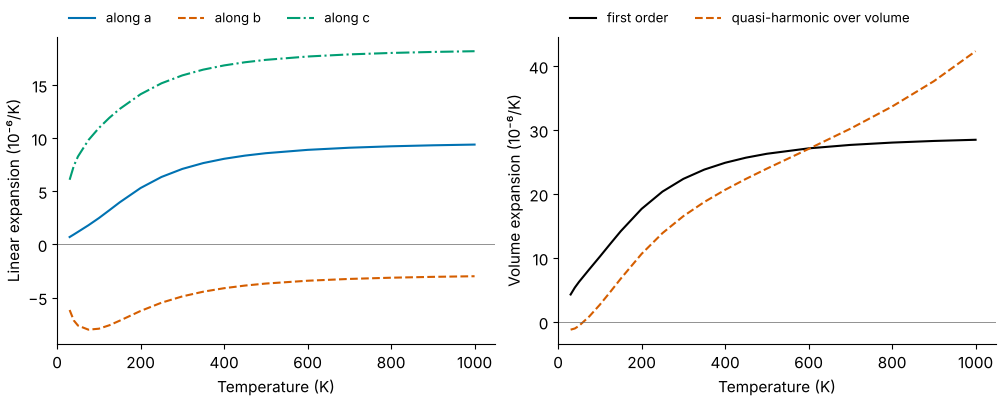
The coefficients of thermal expansion of S4, along the conventional cell's axes to first order (left) and of its volume (right). The quasi-harmonic curve ends where its least free energy leaves the volumes in the fit, or at 1,000 K.

#### The quasi-harmonic approximation over volume

At each of these volumes the cell's shape and the atoms were relaxed in the static potential, and the phonons were calculated again. Energies are in meV per atom, the static one being measured from the static minimum.

| Change (%) | Volume (Å³/atom) | Static energy | Static pressure (GPa) | Lowest mode (THz) | Mean (THz) | Phonons' free energy at 0 K | 300 K | 600 K | 900 K | In the fit |
| --- | --- | --- | --- | --- | --- | --- | --- | --- | --- | --- |
| −3.5 | 10.957 | 5.60 | 4.649 | 0.25 | 11.775 | 73.05 | 47.04 | −33.61 | −150.62 | no |
| −2.0 | 11.127 | 1.78 | 2.566 | 0.24 | 11.630 | 72.15 | 45.82 | −35.55 | −153.40 | no |
| −1.0 | 11.241 | 0.43 | 1.244 | 0.24 | 11.533 | 71.54 | 45.02 | −36.84 | −155.23 | no |
| 0.0 | 11.354 | 0.00 | 0.000 | 0.22 | 11.419 | 70.84 | 43.68 | −39.18 | −158.63 | yes |
| 1.0 | 11.468 | 0.42 | −1.187 | 0.23 | 11.332 | 70.30 | 43.19 | −39.87 | −159.58 | yes |
| 2.0 | 11.581 | 1.67 | −2.333 | 0.22 | 11.232 | 69.68 | 42.31 | −41.31 | −161.65 | yes |
| 3.5 | 11.752 | 5.02 | −3.953 | 0.21 | 11.077 | 68.72 | 40.83 | −43.78 | −165.21 | yes |
| 5.0 | 11.922 | 10.04 | −5.462 | 0.20 | 10.921 | 67.75 | 39.30 | −46.39 | −168.98 | yes |
| 7.0 | 12.149 | 19.10 | −7.295 | 0.19 | 10.716 | 66.48 | 37.18 | −50.02 | −174.24 | yes |
| 9.5 | 12.433 | 33.88 | −9.346 | 0.19 | 10.480 | 65.01 | 34.94 | −53.81 | −179.72 | no |

Modes that are imaginary or under 0.1 THz are left out of the sums, and take their entropy with them. So the fit uses the longest run of volumes round the static one in which a real lowest mode keeps a third of its frequency, the share that is left out changes by under 0.05%, the cell relaxed, and the results lie on smooth curves.

The static energy is fitted by a third-order Birch–Murnaghan curve, which gives the calculated pressures within 0.02 GPa, and the phonons' free energy by a parabola, which misses it at 300 K by at most 0.138 meV per atom. Their sum F is least at the equilibrium volume. There B = V·∂²F/∂V², α = (∂s/∂V)/B with s the entropy, and Cp = Cv + T·V·B·α².

| T (K) | Volume (Å³/atom) | B (GPa) | α volume (10⁻⁶/K) | The same to first order | Cp (J/(K mol of atoms)) |
| --- | --- | --- | --- | --- | --- |
| 0 | 11.4348 | 118.5 | 0.0 | 0.0 | 0.000 |
| 50 | 11.4344 | 117.9 | −0.6 | 6.3 | 2.942 |
| 75 | 11.4344 | 117.2 | 0.9 | 8.2 | 4.824 |
| 100 | 11.4350 | 116.5 | 2.7 | 10.2 | 6.788 |
| 125 | 11.4360 | 115.7 | 4.7 | 12.2 | 8.792 |
| 150 | 11.4376 | 114.9 | 6.8 | 14.2 | 10.736 |
| 200 | 11.4427 | 113.1 | 10.6 | 17.7 | 14.134 |
| 250 | 11.4497 | 111.2 | 13.9 | 20.4 | 16.725 |
| 300 | 11.4584 | 109.1 | 16.5 | 22.4 | 18.621 |
| 350 | 11.4686 | 107.0 | 18.7 | 23.8 | 20.006 |
| 400 | 11.4799 | 104.9 | 20.6 | 24.9 | 21.032 |
| 450 | 11.4922 | 102.7 | 22.4 | 25.7 | 21.809 |
| 500 | 11.5055 | 100.5 | 24.0 | 26.3 | 22.412 |
| 600 | 11.5349 | 95.9 | 27.0 | 27.1 | 23.282 |
| 700 | 11.5679 | 91.2 | 30.2 | 27.7 | 23.891 |
| 800 | 11.6051 | 86.3 | 33.7 | 28.0 | 24.365 |
| 900 | 11.6464 | 81.2 | 37.6 | 28.3 | 24.778 |
| 1000 | 11.6929 | 75.9 | 42.3 | 28.5 | 25.179 |

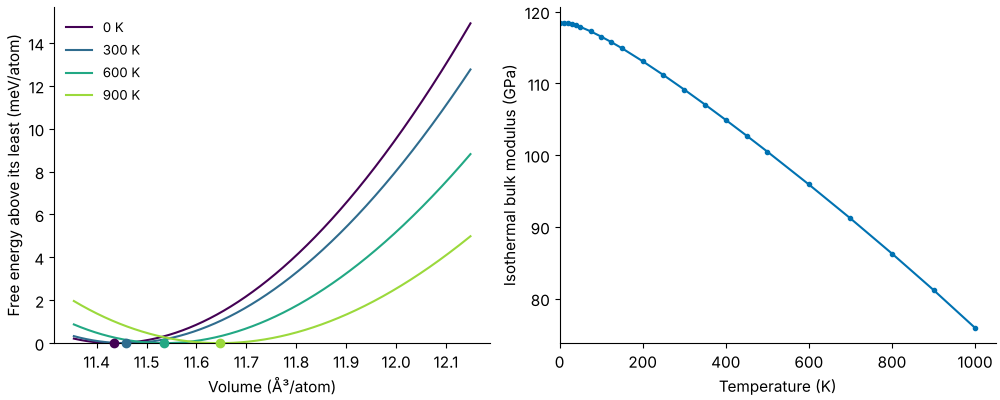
The fitted quasi-harmonic free energy of S4 against volume, each curve measured from its own lowest value, with a dot on each minimum that lies inside the range (left). The bulk modulus is the curvature at the minimum (right).

#### Error bars

The first-order calculation was repeated with a supercell of 1470 atoms, a mesh of 8×6×4 and strains of ±1.0%. Its lowest mode is 0.35 THz. At 300 K the two runs give the following.

| Run | α along a (10⁻⁶/K) | along b | along c | α volume | γ = αBV/Cv | Static B (GPa) | Cp (J/(K mol of atoms)) | Entropy (J/(K mol of atoms)) |
| --- | --- | --- | --- | --- | --- | --- | --- | --- |
| Main | 7.11 | −4.89 | 15.91 | 22.36 | 0.98 | 118.51 | 18.63 | 18.77 |
| Repeated | 6.71 | −2.21 | 15.03 | 22.38 | 1.00 | 120.44 | 18.62 | 18.76 |

The fit over volume was repeated without an outer volume.

| Fit | B (GPa) | α volume (10⁻⁶/K) |
| --- | --- | --- |
| All volumes | 109.13 | 16.53 |
| Without the largest | 102.32 | 14.52 |

| Value | Source | Arithmetic | Change |
| --- | --- | --- | --- |
| Volume expansion, first order (10⁻⁶/K) | supercell, mesh and strain | 22.38 − 22.36 | 0.02 |
| Volume expansion, first order (10⁻⁶/K) | the two theories | 16.53 − 22.36 | −5.83 |
| Volume expansion, quasi-harmonic over volume (10⁻⁶/K) | the two theories | 22.36 − 16.53 | 5.83 |
| Volume expansion, quasi-harmonic over volume (10⁻⁶/K) | the fit's range | 14.52 − 16.53 | −2.01 |
| Grüneisen parameter, αBV/Cv | supercell, mesh and strain | 1.00 − 0.98 | 0.02 |
| Grüneisen parameter, αBV/Cv | the two theories | −5.83 × 0.0438, which is BV/Cv in 10⁶ K | −0.26 |
| Cp (J/(K mol of atoms)) | supercell, mesh and strain | 18.62 − 18.63 | −0.01 |
| Cp (J/(K mol of atoms)) | the expansion's bar | 2 × 5.83/46.22 × 0.14, which is Cp − Cv; 46.22 is the sum of the principal expansions without their signs | 0.04 |
| Vibrational entropy (J/(K mol of atoms)) | supercell, mesh and strain | 18.76 − 18.77 | −0.01 |
| Static bulk modulus (GPa) | supercell, mesh and strain | 120.44 − 118.51 | 1.93 |
| Bulk modulus, quasi-harmonic over volume (GPa) | the fit's range | 102.32 − 109.13 | −6.81 |

A value's bar is the root of the sum of the squares of its changes, and at least one in the last place that is printed.

### The polymorph's values

| At 300 K | Value | Error bar | The bar covers |
| --- | --- | --- | --- |
| Volume expansion, first order (10⁻⁶/K) | 22.4 | ±5.8 | supercell, mesh and strain; the two theories |
| Volume expansion, quasi-harmonic over volume (10⁻⁶/K) | 16.5 | ±6.2 | the two theories; the fit's range |
| Grüneisen parameter, αBV/Cv | 0.98 | ±0.26 | supercell, mesh and strain; the two theories |
| Cp (J/(K mol of atoms)) | 18.63 | ±0.04 | supercell, mesh and strain; the expansion's bar |
| Vibrational entropy (J/(K mol of atoms)) | 18.77 | ±0.01 | supercell, mesh and strain |
| Static bulk modulus (GPa) | 118.5 | ±1.9 | supercell, mesh and strain |
| Bulk modulus, quasi-harmonic over volume (GPa) | 109.1 | ±6.8 | the fit's range |
| Cp (J/(g K)) | 0.400 | ±0.001 | supercell, mesh and strain; the expansion's bar |
| Debye temperature of the hot limit, from the mean square frequency (K) | 793 | not calculated | nothing |

The linear expansion of S4 at 300 K, to first order and in 10⁻⁶/K, is:

| Run | Along a | Along b | Along c | Least principal value | Middle | Greatest |
| --- | --- | --- | --- | --- | --- | --- |
| Main | 7.1 | −4.9 | 15.9 | −11.9 | 7.9 | 26.4 |
| Repeated with other settings | 6.7 | −2.2 | 15.0 | −7.9 | 7.2 | 23.0 |

As a test, six supercells were drawn from the harmonic phonons' own distribution of displacements, with zero-point motion. This is the rms force that the harmonic constants miss in them, as a share of the whole, at the first of 100, 300 and 600 K where it passes 40%. The test's supercell is smaller than the phonons', and has harmonic constants of its own. A large share need not shift an element's mean frequency much.

| T (K) | All atoms of S4 | O | Mn | Ni | Hg |
| --- | --- | --- | --- | --- | --- |
| 600 | 29% | 29% | 26% | 32% | 44% |

No bar covers anharmonicity beyond the quasi-harmonic level or the functional's error. Even at 100 K the two routes give 10.2 and 2.7 × 10⁻⁶/K for S4, so their difference may be partly numerical. The potential has no spins, so magnetic order, its heat capacity and its coupling to the lattice are left out. For Hg in S4 44% of the rms force isn't harmonic at 600 K, so that element's motion is rough from there. No separate long-range electric term is added to the phonons, so the splitting of longitudinal from transverse optical modes is missing at Γ and rough near it. Values above room temperature assume that the phase survives.

The route over volume fits a parabola to the phonons' free energy and entropy. On the same volumes, other polynomials give:

| T (K) | Fit | Volume expansion (10⁻⁶/K) | Bulk modulus (GPa) |
| --- | --- | --- | --- |
| 300 | Parabola, as above | 16.5 | 109.1 |
| 300 | Cubic | 14.3 | 88.0 |
| 300 | Quartic | 17.9 | 64.3 |

So these quasi-harmonic values hang on the fit's order, which no bar covers. The higher orders also follow the noise more, so they don't replace the parabola's.

## Inelastic neutron scattering of polymorph S4

The phonons here are calculated in the learned interatomic potential that was used for the structure search.

A neutron that creates a phonon loses that phonon's energy, so the scattering at each momentum transfer Q maps the spectrum. For one mode of angular frequency ω and eigenvector e, the strength is |Σ b·exp(−Q·U·Q/2)·(Q·e)/√m|²·(n + 1)·ħ/(2ω). Σ runs over the primitive cell's N atoms, b is the natural element's coherent scattering length in pymatgen's table, U the atom's mean square displacement, m its mass and n the mode's occupation. The dynamical matrix is taken at Q with the atoms' positions in its phases, so e already holds the phase factor through which the atoms interfere. S(Q, E) is the sum of the strengths in an energy bin, averaged over the directions of Q, and divided by N and by the bin's width. Modes under 0.1 THz are left out.

### Polymorph S4

The phonons are the learned potential's, from a supercell of 3360 atoms. In each of 40 shells of Q, 0.25 1/Å thick, 100 vectors were drawn at random. The table gives S(Q, E) in thousandths of fm² per meV and atom, averaged over ranges of Q in 1/Å. Empty rows are skipped. Below the optical modes the scattering comes from few of the vectors, and is the least sure. Warming fills the low modes, but its thermal factor also weakens every one-phonon line, so the warm spectrum can lie under the cold one at high energies.

| Energy (meV) | 20 K, Q 0 to 2 | 20 K, Q 2 to 4 | 20 K, Q 4 to 6 | 20 K, Q 6 to 8 | 20 K, Q 8 to 10 | 300 K, Q 2 to 10 |
| --- | --- | --- | --- | --- | --- | --- |
| 0.0 to 2.4 | 0.1 | 2.4 | 2.4 | 16.6 | 30.5 | 92.5 |
| 2.4 to 4.7 | 3.7 | 30.5 | 84.1 | 152.1 | 254.7 | 450.6 |
| 4.7 to 7.1 | 5.2 | 41.3 | 117.5 | 220.0 | 328.1 | 464.7 |
| 7.1 to 9.5 | 2.8 | 26.0 | 62.9 | 122.1 | 183.6 | 238.0 |
| 9.5 to 11.9 | 1.1 | 13.7 | 34.7 | 69.7 | 100.6 | 120.0 |
| 11.9 to 14.2 | 1.1 | 14.1 | 33.4 | 71.0 | 114.9 | 110.3 |
| 14.2 to 16.6 | 1.0 | 13.1 | 33.9 | 63.8 | 97.4 | 89.5 |
| 16.6 to 19.0 | 1.5 | 17.3 | 40.6 | 83.9 | 122.0 | 102.6 |
| 19.0 to 21.4 | 1.3 | 15.2 | 37.0 | 67.5 | 107.4 | 82.2 |
| 21.4 to 23.7 | 1.3 | 15.7 | 35.4 | 70.0 | 101.1 | 75.6 |
| 23.7 to 26.1 | 1.6 | 19.5 | 39.5 | 78.7 | 125.6 | 85.6 |
| 26.1 to 28.5 | 1.0 | 10.4 | 25.0 | 47.7 | 72.9 | 48.3 |
| 28.5 to 30.9 | 0.9 | 9.4 | 21.8 | 41.0 | 62.5 | 39.9 |
| 30.9 to 33.2 | 0.8 | 8.8 | 22.1 | 39.8 | 61.9 | 37.4 |
| 33.2 to 35.6 | 0.5 | 5.4 | 13.7 | 23.3 | 38.7 | 22.0 |
| 35.6 to 38.0 | 1.1 | 7.7 | 19.4 | 35.5 | 53.4 | 29.0 |
| 38.0 to 40.3 | 0.5 | 2.8 | 8.0 | 14.0 | 21.6 | 11.8 |
| 40.3 to 42.7 | 0.6 | 4.3 | 10.8 | 19.4 | 33.8 | 17.2 |
| 42.7 to 45.1 | 0.9 | 7.2 | 19.4 | 32.5 | 50.0 | 27.6 |
| 45.1 to 47.5 | 1.1 | 10.4 | 30.7 | 53.1 | 81.0 | 43.7 |
| 47.5 to 49.8 | 0.6 | 3.4 | 10.1 | 17.0 | 28.9 | 14.5 |
| 49.8 to 52.2 | 1.4 | 8.9 | 25.1 | 42.1 | 63.5 | 33.8 |
| 52.2 to 54.6 | 1.4 | 8.9 | 26.8 | 42.0 | 67.8 | 34.8 |
| 54.6 to 57.0 | 1.4 | 9.7 | 27.0 | 45.0 | 70.2 | 36.2 |
| 57.0 to 59.3 | 1.2 | 8.6 | 22.0 | 38.3 | 57.6 | 30.0 |
| 59.3 to 61.7 | 1.6 | 11.9 | 31.6 | 59.2 | 87.2 | 44.6 |
| 61.7 to 64.1 | 2.0 | 13.9 | 36.3 | 65.3 | 93.8 | 48.4 |
| 64.1 to 66.5 | 1.1 | 8.4 | 23.0 | 41.7 | 62.8 | 30.9 |
| 66.5 to 68.8 | 1.1 | 7.3 | 18.7 | 37.4 | 51.3 | 26.0 |
| 68.8 to 71.2 | 0.8 | 5.1 | 13.9 | 24.8 | 39.2 | 18.6 |
| 71.2 to 73.6 | 1.0 | 5.2 | 13.5 | 26.0 | 38.3 | 18.4 |
| 73.6 to 75.9 | 1.4 | 5.8 | 14.7 | 29.6 | 43.4 | 20.8 |
| 75.9 to 78.3 | 1.3 | 5.3 | 12.1 | 22.7 | 36.2 | 16.8 |
| 78.3 to 80.7 | 0.9 | 3.9 | 9.6 | 17.9 | 26.7 | 12.6 |
| 80.7 to 83.1 | 1.2 | 4.3 | 11.8 | 22.2 | 35.0 | 15.9 |
| 83.1 to 85.4 | 0.1 | 0.6 | 1.3 | 2.2 | 3.0 | 1.6 |
| 85.4 to 87.8 | 0.7 | 3.5 | 9.7 | 18.1 | 26.5 | 12.2 |
| 87.8 to 90.2 | 0.5 | 1.7 | 5.8 | 9.8 | 15.5 | 7.0 |
| 90.2 to 92.6 | 0.4 | 1.8 | 4.9 | 9.9 | 15.4 | 6.9 |

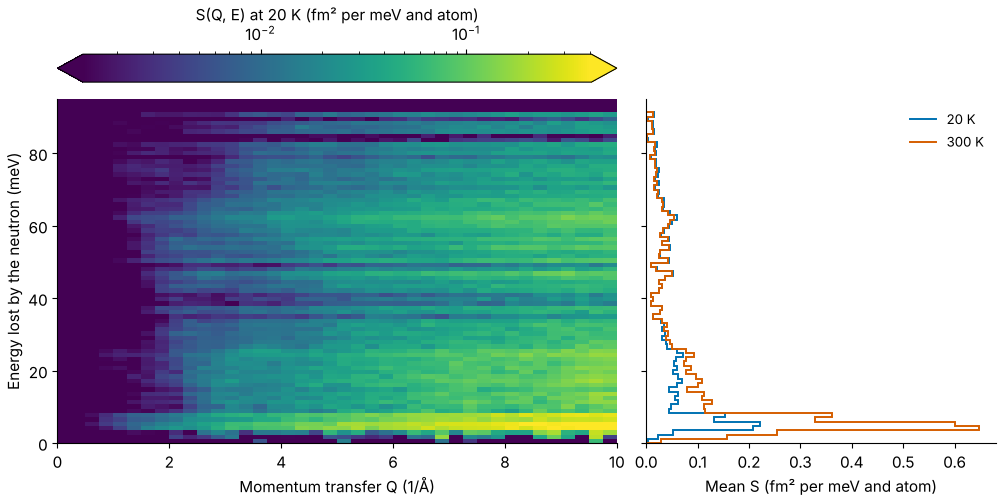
The coherent one-phonon scattering by a powder of S4 at 20 K (left, on a logarithmic scale), and its mean over Q from 2 to 10 1/Å at two temperatures (right). The speckle comes from sampling 100 vectors in each shell of Q.

These are the peaks of the mean spectrum at 20 K. A peak is a bin, 1.19 meV wide, that stands over three combined standard errors above the dip between it and any higher one. The search starts after the first bin that lies wholly above 0.1 THz, and at most the ten highest are listed.

| Energy (meV) | THz | S (fm² per meV and atom) | Standard error of S over ten batches of directions |
| --- | --- | --- | --- |
| 5.3 | 1.29 | 0.2223 | ±0.0051 |
| 7.7 | 1.86 | 0.1524 | ±0.0017 |
| 13.6 | 3.30 | 0.0616 | ±0.0022 |
| 17.2 | 4.16 | 0.0692 | ±0.0018 |
| 20.8 | 5.02 | 0.0606 | ±0.0015 |
| 24.3 | 5.88 | 0.0712 | ±0.0019 |
| 46.9 | 11.33 | 0.0513 | ±0.0015 |
| 54.0 | 13.05 | 0.0455 | ±0.0008 |
| 56.4 | 13.63 | 0.0444 | ±0.0012 |
| 62.3 | 15.06 | 0.0590 | ±0.0013 |

### Limits

As a test, six supercells were drawn from the harmonic phonons' own distribution of displacements, with zero-point motion. This is the rms force that the harmonic constants miss in them, as a share of the whole, at the first of 100, 300 and 600 K where it passes 40%. The test's supercell is smaller than the phonons', and has harmonic constants of its own. A large share need not shift an element's mean frequency much.

| T (K) | All atoms of S4 | O | Mn | Ni | Hg |
| --- | --- | --- | --- | --- | --- |
| 600 | 29% | 29% | 26% | 32% | 44% |

The bars cover the sampling alone. Incoherent scattering, absorption, scattering by several phonons and the modes' widths are left out, as is which Q and E an instrument can reach. For Hg in S4 44% of the rms force isn't harmonic at 600 K, so that element's motion is rough from there. No separate long-range electric term is added to the phonons, so the splitting of longitudinal from transverse optical modes is missing at Γ and rough near it. Neutrons are strongly absorbed by natural Hg, and that absorption is left out. The potential has no spins, and magnetic scattering is left out.

## Powder patterns and thermal motion of polymorph S4

DFT here is VASP in r²SCAN+rVV10.

The phonons here are calculated in the learned interatomic potential that was used for the structure search.

A powder pattern is how a laboratory would recognise the phase. The lines' places follow from the cell by Bragg's law, λ = 2d sin θ, and their strengths from the structure factor F = Σ f·exp(−2π² g·U·g)·exp(2πi g·r), summed over the atoms. Here g is the reciprocal vector of length 1/d, r an atom's place, U its tensor of mean square displacements, and f its scattering strength. For X-rays f starts at the atomic number and falls with sin θ/λ, and for neutrons it's a fixed length, which doesn't grow with the atomic number. Both come from standard tables for neutral, natural atoms. The wavelength is set to λ = 1.5406 Å (copper Kα₁) throughout.

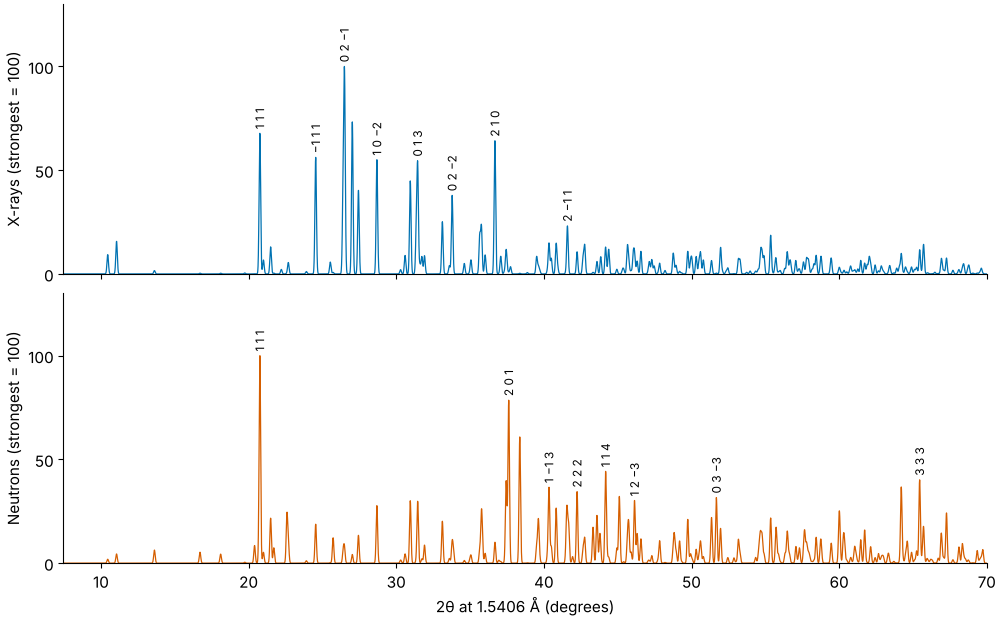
The calculated powder pattern of S4, for X-rays (top) and neutrons (bottom). Lines are given a full width of 0.12°, and some strong peaks are labelled, in the conventional cell of S4, by the reflection that adds the most at their top.

### Polymorph S4

DFT's static cell, in P-1, has a = 4.956, b = 8.282 and c = 8.609 Å, with α = 77.7°, β = 84.9° and γ = 79.9°. The thermal strain comes from the learned potential's phonons in twelve strained cells. To first order it is the elastic compliance times Σ E·γ/V, where E is a mode's energy with its zero-point part, γ its Grüneisen tensor and V the volume. At 300 K that gives 0.39%, 0.00% and 0.65% along a, b and c. The cell then has a = 4.975, b = 8.282 and c = 8.665 Å, with α = 77.7°, β = 84.7° and γ = 80.3°, which is 1.1% larger in volume. The fractional coordinates are left as DFT's.

#### Thermal motion

An atom of mass m has U = Σ E·e·e*/(m·ω²), averaged over the mesh's wave vectors and summed over the branches, where E is a mode's energy with its zero-point part and e the atom's part of its eigenvector. These come from the learned potential's harmonic phonons, on a mesh of 12×8×6. A finite mesh misses a little of the longest waves' motion. At 300 K the distinct sites have the following, in Å², with B = 8π²U for the mean.

| Element and Wyckoff letter | x | y | z | Least U | Middle | Greatest | Mean U | B |
| --- | --- | --- | --- | --- | --- | --- | --- | --- |
| O i | 0.2078 | 0.3416 | 0.5996 | 0.0048 | 0.0053 | 0.0069 | 0.0057 | 0.45 |
| O i | 0.6636 | 0.4580 | 0.7230 | 0.0047 | 0.0054 | 0.0065 | 0.0056 | 0.44 |
| O i | 0.9911 | 0.2521 | 0.9059 | 0.0050 | 0.0059 | 0.0067 | 0.0059 | 0.46 |
| O i | 0.1302 | 0.0506 | 0.6975 | 0.0046 | 0.0051 | 0.0151 | 0.0082 | 0.65 |
| O i | 0.7176 | 0.2645 | 0.5093 | 0.0047 | 0.0052 | 0.0070 | 0.0056 | 0.44 |
| O i | 0.5841 | 0.1418 | 0.7876 | 0.0045 | 0.0051 | 0.0074 | 0.0057 | 0.45 |
| O i | 0.5289 | 0.6501 | 0.9676 | 0.0050 | 0.0054 | 0.0070 | 0.0058 | 0.46 |
| O i | 0.0809 | 0.5621 | 0.8630 | 0.0046 | 0.0051 | 0.0055 | 0.0051 | 0.40 |
| O i | 0.3680 | 0.0913 | 0.3950 | 0.0049 | 0.0053 | 0.0127 | 0.0076 | 0.60 |
| Mn i | 0.8969 | 0.2510 | 0.6996 | 0.0033 | 0.0036 | 0.0051 | 0.0040 | 0.31 |
| Mn i | 0.4409 | 0.1262 | 0.5878 | 0.0032 | 0.0040 | 0.0055 | 0.0042 | 0.34 |
| Mn i | 0.2354 | 0.5472 | 0.0665 | 0.0033 | 0.0035 | 0.0052 | 0.0040 | 0.32 |
| Ni h | 0.5000 | 0.5000 | 0.5000 | 0.0048 | 0.0056 | 0.0075 | 0.0060 | 0.47 |
| Ni i | 0.3257 | 0.3556 | 0.8181 | 0.0039 | 0.0042 | 0.0074 | 0.0052 | 0.41 |
| Hg i | 0.0489 | 0.8058 | 0.7289 | 0.0046 | 0.0104 | 0.0201 | 0.0117 | 0.92 |
| Hg d | 0.5000 | 0.0000 | 0.0000 | 0.0039 | 0.0143 | 0.0284 | 0.0155 | 1.23 |

| T (K) | Mean U of O | Mean U of Mn | Mean U of Ni | Mean U of Hg |
| --- | --- | --- | --- | --- |
| 0 | 0.0028 | 0.0013 | 0.0016 | 0.0014 |
| 100 | 0.0034 | 0.0018 | 0.0023 | 0.0045 |
| 200 | 0.0046 | 0.0029 | 0.0038 | 0.0087 |
| 300 | 0.0061 | 0.0041 | 0.0054 | 0.0130 |
| 400 | 0.0077 | 0.0053 | 0.0071 | 0.0173 |
| 600 | 0.0111 | 0.0078 | 0.0106 | 0.0258 |
| 900 | 0.0163 | 0.0116 | 0.0157 | 0.0387 |

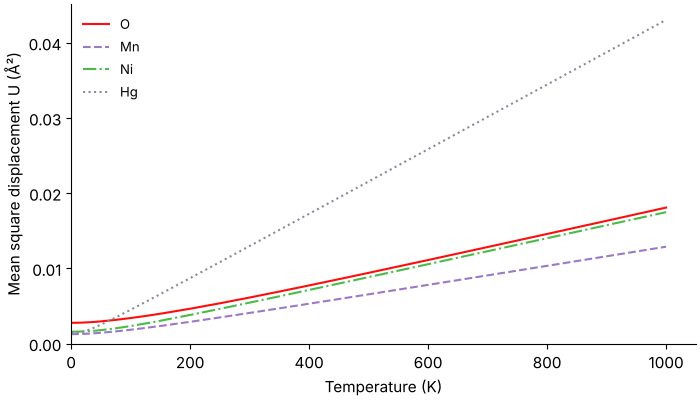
The harmonic mean square displacement along one direction in S4, averaged over directions and over each element's atoms. What remains at 0 K is zero-point motion.

#### The strongest X-ray line, worked through

For 1 0 2, d = 3.2968 Å, so 2θ = 27.02° and sin θ/λ = 0.1517 per Å. Each element's sum is over its atoms in the calculated cell of 30, and holds their phases and thermal factors.

| Element | f (electrons) | Sum, real part | Imaginary part |
| --- | --- | --- | --- |
| O | 6.44 | −0.653 | 0.000 |
| Mn | 20.70 | −3.385 | 0.000 |
| Ni | 23.90 | 0.933 | 0.000 |
| Hg | 72.07 | −2.899 | 0.000 |

Adding f times each sum gives |F| = 260.8 electrons. The line's strength is |F|² times the number of equivalent reflections, 2, times the Lorentz and polarisation factor (1 + cos²2θ)/(sin²θ·cos θ) = 33.8. Neutrons have the same form without the factor 1 + cos²2θ.

#### Lines

From 2θ = 3.1° to 70°, 248 distinct reflections reach 1% of the strongest for X-rays or for neutrons. These are the 150 strongest. Reflections that overlap are listed apart.

| h k l | d (Å) | 2θ (°) | Equivalents | X-ray F (electrons) | X-ray strength (strongest = 100) | Neutron F (fm) | Neutron strength (strongest = 100) |
| --- | --- | --- | --- | --- | --- | --- | --- |
| 0 0 1 | 8.4519 | 10.46 | 2 | 35.0 | 12.7 | 4.8 | 1.9 |
| 0 1 0 | 7.9962 | 11.06 | 2 | 48.2 | 21.4 | 7.9 | 4.4 |
| 0 1 1 | 6.4957 | 13.62 | 2 | 19.1 | 2.2 | 11.6 | 6.3 |
| 0 1 −1 | 5.3017 | 16.71 | 2 | 11.0 | 0.5 | 12.9 | 5.3 |
| 1 0 1 | 4.3491 | 20.40 | 2 | 6.5 | 0.1 | 19.9 | 8.5 |
| 1 1 1 | 4.2748 | 20.76 | 2 | 190.4 | 92.6 | 69.6 | 100.0 |
| 0 0 2 | 4.2260 | 21.00 | 2 | 60.7 | 9.2 | 16.1 | 5.2 |
| 1 0 −1 | 4.1313 | 21.49 | 2 | 86.6 | 17.8 | 33.5 | 21.7 |
| 0 1 2 | 4.0908 | 21.71 | 2 | 15.3 | 0.5 | 19.8 | 7.4 |
| 0 2 1 | 3.9320 | 22.60 | 2 | 14.0 | 0.4 | 36.0 | 22.7 |
| 1 −1 0 | 3.9157 | 22.69 | 2 | 59.3 | 7.5 | 22.8 | 9.0 |
| −1 1 1 | 3.6241 | 24.54 | 2 | 206.4 | 76.7 | 35.4 | 18.7 |
| 1 −1 1 | 3.4859 | 25.53 | 2 | 68.7 | 7.8 | 4.1 | 0.2 |
| 0 1 −2 | 3.4604 | 25.72 | 2 | 25.0 | 1.0 | 29.9 | 12.2 |
| 1 2 1 | 3.3738 | 26.40 | 2 | 128.3 | 25.4 | 3.0 | 0.1 |
| 1 1 2 | 3.3725 | 26.41 | 2 | 126.3 | 24.6 | 19.9 | 5.2 |
| 0 2 −1 | 3.3627 | 26.48 | 2 | 213.7 | 70.0 | 22.2 | 6.4 |
| 1 2 0 | 3.3597 | 26.51 | 2 | 197.7 | 59.8 | 9.4 | 1.1 |
| 1 0 2 | 3.2968 | 27.02 | 2 | 260.8 | 100.0 | 18.3 | 4.2 |
| 0 2 2 | 3.2479 | 27.44 | 2 | 196.6 | 55.0 | 33.3 | 13.4 |
| 1 0 −2 | 3.1091 | 28.69 | 2 | 240.9 | 75.1 | 50.0 | 27.7 |
| 1 2 −1 | 2.9194 | 30.60 | 2 | 103.8 | 12.2 | 21.3 | 4.5 |
| 1 −2 0 | 2.8869 | 30.95 | 2 | 235.8 | 61.2 | 55.9 | 30.0 |
| 1 1 −2 | 2.8500 | 31.36 | 2 | 162.9 | 28.4 | 10.5 | 1.0 |
| 0 1 3 | 2.8420 | 31.45 | 2 | 252.3 | 67.6 | 56.3 | 29.6 |
| −1 2 1 | 2.8288 | 31.60 | 2 | 74.4 | 5.8 | 0.7 | 0.0 |
| 0 0 3 | 2.8173 | 31.74 | 2 | 104.1 | 11.3 | 15.0 | 2.1 |
| 1 −1 2 | 2.8020 | 31.91 | 2 | 107.9 | 12.0 | 31.0 | 8.7 |
| 0 3 1 | 2.7023 | 33.12 | 2 | 190.1 | 34.3 | 48.8 | 20.2 |
| 0 3 0 | 2.6654 | 33.60 | 2 | 76.6 | 5.4 | 16.6 | 2.3 |
| 0 2 −2 | 2.6508 | 33.79 | 2 | 238.0 | 51.6 | 34.3 | 9.6 |
| 1 −2 1 | 2.6444 | 33.87 | 2 | 23.4 | 0.5 | 26.2 | 5.6 |
| 1 1 3 | 2.5896 | 34.61 | 2 | 89.4 | 6.9 | 12.8 | 1.3 |
| 0 2 3 | 2.5573 | 35.06 | 2 | 103.6 | 9.0 | 21.5 | 3.5 |
| −1 2 2 | 2.5162 | 35.65 | 2 | 173.7 | 24.4 | 28.2 | 5.9 |
| 1 3 0 | 2.5083 | 35.77 | 2 | 194.6 | 30.4 | 53.5 | 21.0 |
| 0 1 −3 | 2.5044 | 35.83 | 2 | 10.5 | 0.1 | 33.3 | 8.1 |
| 0 3 2 | 2.4913 | 36.02 | 2 | 125.8 | 12.5 | 25.5 | 4.7 |
| 2 1 0 | 2.4480 | 36.68 | 2 | 293.8 | 65.6 | 12.7 | 1.1 |
| 2 0 0 | 2.4476 | 36.69 | 2 | 170.7 | 22.1 | 35.7 | 8.9 |
| 1 2 3 | 2.4227 | 37.08 | 2 | 125.1 | 11.6 | 10.5 | 0.8 |
| 1 3 2 | 2.4002 | 37.44 | 2 | 138.3 | 13.9 | 72.1 | 35.1 |
| 1 2 −2 | 2.3969 | 37.49 | 2 | 69.6 | 3.5 | 32.4 | 7.1 |
| 2 0 1 | 2.3891 | 37.62 | 2 | 35.6 | 0.9 | 107.9 | 78.1 |
| 1 0 −3 | 2.3816 | 37.74 | 2 | 81.3 | 4.7 | 1.2 | 0.0 |
| −1 1 3 | 2.3442 | 38.37 | 2 | 25.0 | 0.4 | 97.0 | 60.8 |
| 2 1 −1 | 2.2790 | 39.51 | 2 | 131.9 | 11.2 | 36.2 | 8.1 |
| 1 3 −1 | 2.2726 | 39.63 | 2 | 85.1 | 4.6 | 57.0 | 19.8 |
| 1 −1 3 | 2.2336 | 40.35 | 2 | 179.6 | 19.9 | 77.7 | 35.7 |
| 1 1 −3 | 2.2255 | 40.50 | 2 | 129.0 | 10.2 | 36.6 | 7.9 |
| −1 3 1 | 2.2082 | 40.83 | 2 | 180.6 | 19.6 | 67.7 | 26.5 |
| −2 1 1 | 2.1716 | 41.55 | 2 | 41.6 | 1.0 | 60.5 | 20.5 |
| 2 −1 1 | 2.1694 | 41.60 | 2 | 231.2 | 30.8 | 35.4 | 7.0 |
| 0 3 3 | 2.1652 | 41.68 | 2 | 16.9 | 0.2 | 55.1 | 16.9 |
| 2 2 2 | 2.1374 | 42.25 | 2 | 160.0 | 14.2 | 78.3 | 33.4 |
| 1 3 3 | 2.1181 | 42.65 | 2 | 137.3 | 10.3 | 35.8 | 6.9 |
| 0 0 4 | 2.1130 | 42.76 | 2 | 169.2 | 15.5 | 42.3 | 9.5 |
| 2 2 −1 | 2.0865 | 43.33 | 2 | 44.7 | 1.1 | 57.6 | 17.3 |
| 0 3 −2 | 2.0744 | 43.60 | 2 | 121.5 | 7.6 | 63.5 | 20.8 |
| 2 0 −2 | 2.0656 | 43.79 | 2 | 2.9 | 0.0 | 50.5 | 13.0 |
| 1 −3 1 | 2.0629 | 43.85 | 2 | 149.1 | 11.4 | 22.2 | 2.5 |
| 1 1 4 | 2.0485 | 44.18 | 2 | 184.7 | 17.2 | 90.6 | 41.3 |
| 0 2 4 | 2.0454 | 44.25 | 2 | 52.3 | 1.4 | 37.4 | 7.0 |
| 0 4 1 | 2.0392 | 44.39 | 2 | 180.6 | 16.2 | 24.1 | 2.9 |
| 2 1 −2 | 2.0154 | 44.94 | 2 | 80.0 | 3.1 | 38.4 | 7.2 |
| 1 4 1 | 2.0082 | 45.11 | 2 | 1.6 | 0.0 | 81.3 | 32.1 |
| 1 2 4 | 1.9857 | 45.65 | 2 | 171.7 | 13.8 | 41.1 | 8.0 |
| 1 0 4 | 1.9831 | 45.71 | 2 | 57.7 | 1.6 | 36.4 | 6.3 |
| 2 −1 2 | 1.9815 | 45.75 | 2 | 123.3 | 7.1 | 53.2 | 13.4 |
| 1 3 −2 | 1.9753 | 45.91 | 2 | 65.2 | 2.0 | 33.3 | 5.2 |
| 2 1 3 | 1.9692 | 46.05 | 2 | 165.0 | 12.5 | 10.8 | 0.6 |
| 0 4 2 | 1.9660 | 46.13 | 2 | 12.8 | 0.1 | 49.3 | 11.4 |
| 1 2 −3 | 1.9657 | 46.14 | 2 | 162.8 | 12.1 | 63.3 | 18.7 |
| 1 4 0 | 1.9590 | 46.31 | 2 | 73.2 | 2.4 | 38.1 | 6.7 |
| 1 4 2 | 1.9487 | 46.57 | 2 | 119.5 | 6.4 | 9.8 | 0.4 |
| 0 1 −4 | 1.9486 | 46.57 | 2 | 138.2 | 8.5 | 49.5 | 11.3 |
| 2 3 2 | 1.9262 | 47.14 | 2 | 132.2 | 7.6 | 14.3 | 0.9 |
| 2 2 3 | 1.9199 | 47.31 | 2 | 148.1 | 9.5 | 28.5 | 3.6 |
| 1 −2 3 | 1.9138 | 47.47 | 2 | 110.6 | 5.2 | 0.2 | 0.0 |
| 1 0 −4 | 1.8995 | 47.85 | 2 | 96.3 | 3.9 | 40.9 | 7.3 |
| −1 3 3 | 1.8661 | 48.76 | 2 | 179.0 | 12.9 | 36.8 | 5.8 |
| 0 4 −1 | 1.8634 | 48.83 | 2 | 76.3 | 2.3 | 53.7 | 12.2 |
| 2 2 −2 | 1.8592 | 48.95 | 2 | 117.5 | 5.5 | 36.4 | 5.6 |
| 1 −3 2 | 1.8508 | 49.19 | 2 | 65.9 | 1.7 | 50.5 | 10.7 |
| 2 3 −1 | 1.8314 | 49.74 | 2 | 196.7 | 14.9 | 71.6 | 21.0 |
| 1 3 4 | 1.8251 | 49.93 | 2 | 137.5 | 7.2 | 32.6 | 4.3 |
| 1 4 −1 | 1.8221 | 50.02 | 2 | 156.6 | 9.3 | 5.8 | 0.1 |
| −2 2 2 | 1.8120 | 50.31 | 2 | 171.8 | 11.0 | 40.2 | 6.5 |
| 1 4 3 | 1.8056 | 50.51 | 2 | 143.7 | 7.7 | 28.7 | 3.3 |
| −1 2 4 | 1.8022 | 50.61 | 2 | 191.1 | 13.5 | 50.2 | 10.0 |
| 2 0 −3 | 1.7958 | 50.80 | 2 | 158.3 | 9.2 | 28.0 | 3.1 |
| −1 4 1 | 1.7776 | 51.36 | 2 | 148.8 | 7.9 | 72.0 | 20.2 |
| 0 3 −3 | 1.7672 | 51.68 | 2 | 40.5 | 0.6 | 90.5 | 31.6 |
| 1 −4 0 | 1.7586 | 51.96 | 2 | 143.6 | 7.2 | 51.6 | 10.2 |
| −2 1 3 | 1.7579 | 51.98 | 2 | 174.3 | 10.6 | 42.5 | 6.9 |
| −1 4 2 | 1.7212 | 53.17 | 2 | 168.1 | 9.3 | 54.9 | 11.1 |
| 2 4 1 | 1.7178 | 53.29 | 2 | 163.9 | 8.8 | 35.3 | 4.6 |
| 2 −3 0 | 1.6789 | 54.62 | 2 | 38.6 | 0.5 | 38.0 | 5.1 |
| 1 1 5 | 1.6772 | 54.68 | 2 | 216.1 | 14.5 | 55.4 | 10.8 |
| −2 3 1 | 1.6744 | 54.78 | 2 | 204.7 | 12.9 | 59.4 | 12.4 |
| 1 −4 1 | 1.6707 | 54.91 | 2 | 193.4 | 11.5 | 34.9 | 4.3 |
| 2 3 −2 | 1.6582 | 55.36 | 2 | 289.7 | 25.3 | 79.3 | 21.7 |
| 2 0 4 | 1.6484 | 55.72 | 2 | 173.9 | 9.0 | 55.6 | 10.6 |
| −2 2 3 | 1.6476 | 55.75 | 2 | 3.0 | 0.0 | 45.2 | 7.0 |
| 1 0 5 | 1.6278 | 56.49 | 2 | 213.7 | 13.1 | 61.3 | 12.6 |
| 0 4 4 | 1.6239 | 56.63 | 2 | 132.5 | 5.0 | 35.3 | 4.1 |
| 1 −2 4 | 1.6221 | 56.70 | 2 | 149.9 | 6.4 | 3.0 | 0.0 |
| 1 5 2 | 1.6130 | 57.05 | 2 | 143.6 | 5.8 | 14.5 | 0.7 |
| 3 2 1 | 1.6125 | 57.07 | 2 | 106.6 | 3.2 | 47.3 | 7.4 |
| 0 5 2 | 1.6062 | 57.31 | 2 | 94.9 | 2.5 | 45.8 | 6.8 |
| 2 4 3 | 1.5973 | 57.66 | 2 | 50.8 | 0.7 | 64.9 | 13.6 |
| 1 5 0 | 1.5942 | 57.79 | 2 | 187.4 | 9.6 | 52.6 | 8.9 |
| 3 1 2 | 1.5919 | 57.88 | 2 | 133.2 | 4.8 | 29.7 | 2.8 |
| 0 1 −5 | 1.5905 | 57.93 | 2 | 147.6 | 5.9 | 29.9 | 2.9 |
| −1 1 5 | 1.5815 | 58.29 | 2 | 155.8 | 6.5 | 20.2 | 1.3 |
| 0 3 5 | 1.5779 | 58.44 | 2 | 213.8 | 12.2 | 62.6 | 12.4 |
| 2 −2 3 | 1.5707 | 58.74 | 2 | 143.1 | 5.4 | 48.9 | 7.5 |
| 1 0 −5 | 1.5694 | 58.79 | 2 | 164.3 | 7.1 | 29.3 | 2.7 |
| 3 0 2 | 1.5534 | 59.46 | 2 | 154.4 | 6.1 | 47.0 | 6.8 |
| 1 −4 2 | 1.5409 | 59.99 | 2 | 102.3 | 2.6 | 58.8 | 10.5 |
| −2 1 4 | 1.5405 | 60.00 | 2 | 31.2 | 0.2 | 41.0 | 5.1 |
| 1 5 3 | 1.5397 | 60.04 | 2 | 91.9 | 2.1 | 64.2 | 12.5 |
| −1 2 5 | 1.5342 | 60.28 | 2 | 28.0 | 0.2 | 53.9 | 8.8 |
| 3 2 −1 | 1.5330 | 60.33 | 2 | 95.2 | 2.3 | 42.4 | 5.4 |
| 3 −1 1 | 1.5319 | 60.38 | 2 | 16.6 | 0.1 | 42.8 | 5.5 |
| 0 5 −1 | 1.5167 | 61.04 | 2 | 63.1 | 1.0 | 49.6 | 7.3 |
| 1 5 −1 | 1.5075 | 61.46 | 2 | 193.5 | 8.9 | 62.0 | 11.3 |
| 1 1 −5 | 1.5016 | 61.73 | 2 | 174.0 | 7.1 | 73.6 | 15.8 |
| 3 3 0 | 1.4979 | 61.90 | 2 | 159.3 | 5.9 | 8.8 | 0.2 |
| 0 4 −3 | 1.4949 | 62.03 | 2 | 211.5 | 10.4 | 8.8 | 0.2 |
| 3 0 −2 | 1.4928 | 62.13 | 2 | 145.8 | 4.9 | 48.5 | 6.8 |
| 3 1 −2 | 1.4862 | 62.44 | 2 | 160.3 | 5.9 | 30.5 | 2.7 |
| 2 5 1 | 1.4776 | 62.84 | 2 | 144.6 | 4.7 | 20.4 | 1.2 |
| 1 3 −4 | 1.4655 | 63.42 | 2 | 147.1 | 4.8 | 0.4 | 0.0 |
| −1 5 2 | 1.4520 | 64.08 | 2 | 147.2 | 4.7 | 11.7 | 0.4 |
| 3 0 3 | 1.4497 | 64.19 | 2 | 66.6 | 1.0 | 65.5 | 11.8 |
| −3 1 2 | 1.4494 | 64.21 | 2 | 211.1 | 9.6 | 95.3 | 25.0 |
| 0 4 5 | 1.4412 | 64.62 | 2 | 61.2 | 0.8 | 60.6 | 10.0 |
| 3 −2 0 | 1.4356 | 64.90 | 2 | 145.2 | 4.5 | 43.7 | 5.2 |
| 1 −3 4 | 1.4288 | 65.25 | 2 | 143.9 | 4.3 | 46.8 | 5.9 |
| 3 3 3 | 1.4249 | 65.45 | 2 | 229.0 | 10.9 | 110.0 | 32.5 |
| 2 3 5 | 1.4244 | 65.48 | 2 | 139.4 | 4.0 | 42.9 | 4.9 |
| 0 5 4 | 1.4196 | 65.72 | 2 | 270.1 | 15.0 | 70.0 | 13.1 |
| 1 2 −5 | 1.3972 | 66.91 | 2 | 170.4 | 5.7 | 71.9 | 13.4 |
| 2 −3 3 | 1.3907 | 67.27 | 2 | 231.1 | 10.5 | 96.6 | 24.1 |
| 1 0 6 | 1.3755 | 68.11 | 2 | 120.7 | 2.8 | 54.7 | 7.6 |
| 3 4 0 | 1.3715 | 68.34 | 2 | 131.8 | 3.3 | 59.5 | 8.9 |
| 0 3 6 | 1.3636 | 68.79 | 2 | 163.8 | 5.0 | 8.8 | 0.2 |
| 2 0 −5 | 1.3540 | 69.35 | 2 | 56.1 | 0.6 | 49.4 | 6.0 |
| −1 1 6 | 1.3475 | 69.73 | 2 | 41.1 | 0.3 | 50.4 | 6.2 |

### Limits

As a test, six supercells were drawn from the harmonic phonons' own distribution of displacements, with zero-point motion. This is the rms force that the harmonic constants miss in them, as a share of the whole, at the first of 100, 300 and 600 K where it passes 40%. The test's supercell is smaller than the phonons', and has harmonic constants of its own. A large share need not shift an element's mean frequency much.

| T (K) | All atoms of S4 | O | Mn | Ni | Hg |
| --- | --- | --- | --- | --- | --- |
| 600 | 29% | 29% | 26% | 32% | 44% |

Texture, absorption, anomalous scattering and diffuse scattering are left out. The neutron pattern is the nuclei's alone, with no magnetic lines. Neutrons are strongly absorbed by natural Hg, and that absorption is left out. For Hg in S4 44% of the rms force isn't harmonic at 600 K, so that element's motion is rough from there. No separate long-range electric term is added to the phonons, so the splitting of longitudinal from transverse optical modes is missing at Γ and rough near it. Fluorescence from Mn would raise the background at this wavelength (copper Kα₁).

## Local structure and the atoms' vibrations of polymorph S4

The phonons here are calculated in the learned interatomic potential that was used for the structure search.

Total scattering and X-ray absorption fine structure see distances between atoms, blurred by vibration. Neighbours tend to move together, so the blur is less than their separate motions would give. For two atoms joined by the unit vector d, the mean square relative displacement is σ² = d·U₁·d + d·U₂·d − 2⟨(d·u₁)(d·u₂)⟩, where U is an atom's own mean square displacement and the last term is summed over all the phonons with their phases.

### Polymorph S4

The phonons are the learned potential's, from a supercell of 3360 atoms and a mesh of 12×8×6 wave vectors. Distances are those of its static structure, with no thermal expansion.

#### Near contacts

Each row is a set of contacts that symmetry makes equal, in the first shell of its two elements. Two elements are listed if their shortest distance is within 1.25 times the larger of their nearest-neighbour distances. A shell ends at the widest gap in their distances that begins within 1.35 times the shortest. σ² is in Å². The last column is the share of the two atoms' separate motion at 300 K that their moving together removes.

| Pair | Length (Å) | In the primitive cell | σ² at 20 K | σ² at 100 K | σ² at 200 K | σ² at 300 K | σ² at 450 K | σ² at 600 K | Correlation |
| --- | --- | --- | --- | --- | --- | --- | --- | --- | --- |
| Mn–O | 1.827 | 2 | 0.0023 | 0.0023 | 0.0024 | 0.0027 | 0.0032 | 0.0039 | 71% |
| Mn–O | 1.857 | 2 | 0.0023 | 0.0023 | 0.0025 | 0.0028 | 0.0034 | 0.0042 | 69% |
| Mn–O | 1.864 | 2 | 0.0025 | 0.0025 | 0.0027 | 0.0030 | 0.0037 | 0.0045 | 67% |
| Mn–O | 1.869 | 2 | 0.0024 | 0.0024 | 0.0026 | 0.0029 | 0.0036 | 0.0044 | 70% |
| Mn–O | 1.871 | 2 | 0.0026 | 0.0026 | 0.0027 | 0.0031 | 0.0039 | 0.0048 | 67% |
| Mn–O | 1.877 | 2 | 0.0026 | 0.0026 | 0.0028 | 0.0031 | 0.0039 | 0.0048 | 67% |
| Mn–O | 1.887 | 2 | 0.0026 | 0.0027 | 0.0029 | 0.0033 | 0.0041 | 0.0051 | 66% |
| Mn–O | 1.892 | 2 | 0.0026 | 0.0026 | 0.0028 | 0.0032 | 0.0040 | 0.0050 | 62% |
| Mn–O | 1.900 | 2 | 0.0027 | 0.0027 | 0.0029 | 0.0033 | 0.0042 | 0.0052 | 65% |
| Mn–O | 1.915 | 2 | 0.0027 | 0.0027 | 0.0029 | 0.0034 | 0.0043 | 0.0053 | 65% |
| Mn–O | 1.916 | 2 | 0.0027 | 0.0027 | 0.0030 | 0.0034 | 0.0044 | 0.0054 | 61% |
| Mn–O | 1.925 | 2 | 0.0027 | 0.0028 | 0.0030 | 0.0035 | 0.0044 | 0.0055 | 62% |
| Mn–O | 1.932 | 2 | 0.0028 | 0.0029 | 0.0032 | 0.0037 | 0.0047 | 0.0059 | 62% |
| Mn–O | 1.936 | 2 | 0.0028 | 0.0028 | 0.0030 | 0.0035 | 0.0045 | 0.0056 | 62% |
| Mn–O | 1.938 | 2 | 0.0026 | 0.0027 | 0.0029 | 0.0033 | 0.0042 | 0.0052 | 61% |
| Mn–O | 1.940 | 2 | 0.0025 | 0.0026 | 0.0029 | 0.0034 | 0.0043 | 0.0053 | 60% |
| Mn–O | 1.951 | 2 | 0.0029 | 0.0030 | 0.0032 | 0.0038 | 0.0049 | 0.0061 | 59% |
| Mn–O | 1.955 | 2 | 0.0026 | 0.0027 | 0.0030 | 0.0035 | 0.0044 | 0.0055 | 62% |
| Ni–O | 2.015 | 2 | 0.0032 | 0.0033 | 0.0037 | 0.0044 | 0.0058 | 0.0074 | 60% |
| Ni–O | 2.017 | 2 | 0.0030 | 0.0031 | 0.0035 | 0.0042 | 0.0055 | 0.0070 | 58% |
| Ni–O | 2.026 | 2 | 0.0033 | 0.0034 | 0.0038 | 0.0047 | 0.0062 | 0.0078 | 60% |
| Ni–O | 2.033 | 2 | 0.0033 | 0.0034 | 0.0039 | 0.0047 | 0.0062 | 0.0079 | 58% |
| Ni–O | 2.044 | 2 | 0.0034 | 0.0035 | 0.0040 | 0.0049 | 0.0066 | 0.0084 | 57% |
| Ni–O | 2.045 | 2 | 0.0035 | 0.0036 | 0.0042 | 0.0052 | 0.0070 | 0.0089 | 56% |
| Ni–O | 2.059 | 2 | 0.0035 | 0.0036 | 0.0042 | 0.0052 | 0.0069 | 0.0088 | 57% |
| Ni–O | 2.099 | 2 | 0.0036 | 0.0039 | 0.0049 | 0.0064 | 0.0087 | 0.0113 | 40% |
| Ni–O | 2.158 | 2 | 0.0041 | 0.0047 | 0.0065 | 0.0088 | 0.0123 | 0.0160 | 27% |
| Hg–O | 1.993 | 2 | 0.0018 | 0.0018 | 0.0019 | 0.0022 | 0.0026 | 0.0032 | 75% |
| Hg–O | 2.092 | 2 | 0.0022 | 0.0024 | 0.0029 | 0.0035 | 0.0046 | 0.0058 | 66% |
| Hg–O | 2.102 | 2 | 0.0023 | 0.0028 | 0.0037 | 0.0048 | 0.0066 | 0.0085 | 59% |
| Hg–O | 2.319 | 2 | 0.0036 | 0.0057 | 0.0090 | 0.0127 | 0.0184 | 0.0242 | 43% |
| Hg–O | 2.343 | 2 | 0.0033 | 0.0048 | 0.0073 | 0.0100 | 0.0143 | 0.0188 | 39% |

Where a shell is narrow, a measurement sees its thermal σ² and the static variance of its lengths added together. By kind, and split at any gap of over 0.2 Å, these are:

| Pair | Contacts in the primitive cell | Mean length (Å) | Static variance (Å²) | Thermal σ² at 20 K (Å²) | At 300 K | Range of lengths (Å) | Range of σ² at 300 K |
| --- | --- | --- | --- | --- | --- | --- | --- |
| Mn–O | 36 | 1.903 | 0.0013 | 0.0026 | 0.0033 | 1.827 to 1.955 | 0.0027 to 0.0038 |
| Ni–O | 18 | 2.055 | 0.0019 | 0.0034 | 0.0054 | 2.015 to 2.158 | 0.0042 to 0.0088 |
| Hg–O from 1.99 Å | 6 | 2.062 | 0.0024 | 0.0021 | 0.0035 | 1.993 to 2.102 | 0.0022 to 0.0048 |
| Hg–O from 2.32 Å | 4 | 2.331 | 0.0001 | 0.0034 | 0.0113 | 2.319 to 2.343 | 0.0100 to 0.0127 |

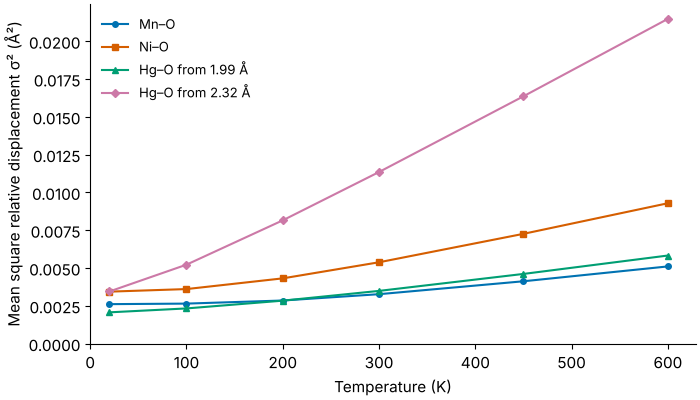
The mean σ² of each kind of near contact in S4. A stiff bond has a small value that rises slowly.

#### Pair distribution

Every pair within 13.5 Å adds a Gaussian of variance σ² at its distance. With ρᵢⱼ(r) the pairs of two elements per Å and per atom, each counted from both of its atoms, ρ the atoms per Å³ and w an element's weight, G(r) = Σ wᵢ·wⱼ·ρᵢⱼ(r)/(⟨w⟩²·r) − 4πr·ρ. Here ρ = 1/11.354. For X-rays w is taken as the atomic number, and for neutrons it is the natural element's scattering length in pymatgen's table. That length is negative for Mn, whose pairs with the other elements give negative peaks. At 300 K, in 1/Å²:

| r (Å) | X-rays | neutrons |
| --- | --- | --- |
| 1.20 | −1.33 | −1.33 |
| 1.30 | −1.44 | −1.44 |
| 1.40 | −1.55 | −1.55 |
| 1.50 | −1.66 | −1.66 |
| 1.60 | −1.77 | −1.77 |
| 1.70 | −1.85 | −1.94 |
| 1.80 | −0.78 | −4.15 |
| 1.90 | 1.74 | −7.00 |
| 2.00 | 1.63 | 4.14 |
| 2.10 | 0.17 | 5.20 |
| 2.20 | −1.53 | 0.01 |
| 2.30 | −1.85 | −0.99 |
| 2.40 | −2.01 | −0.53 |
| 2.50 | −2.34 | −0.24 |
| 2.60 | −2.44 | 0.53 |
| 2.70 | −1.79 | 2.36 |
| 2.80 | 0.37 | 2.11 |
| 2.90 | 1.69 | 0.98 |
| 3.00 | 1.02 | 0.25 |
| 3.10 | −1.04 | 0.18 |
| 3.20 | −1.75 | 0.18 |
| 3.30 | −1.21 | 0.89 |
| 3.40 | 0.31 | −0.24 |
| 3.50 | 2.98 | −3.70 |
| 3.60 | 4.48 | −3.63 |
| 3.70 | 3.02 | 0.06 |
| 3.80 | 1.31 | 1.50 |
| 3.90 | −0.08 | −0.70 |
| 4.00 | −0.48 | −1.65 |
| 4.10 | −0.73 | −1.54 |
| 4.20 | −0.90 | −1.47 |
| 4.30 | −0.54 | −1.44 |
| 4.40 | 0.59 | 0.29 |
| 4.50 | 1.07 | 1.78 |
| 4.60 | 0.13 | 0.71 |
| 4.70 | −0.42 | −0.53 |
| 4.80 | −0.27 | 0.20 |
| 4.90 | 1.13 | 3.08 |
| 5.00 | 1.91 | 4.24 |
| 5.10 | −0.27 | 1.90 |
| 5.20 | −1.06 | 0.56 |
| 5.30 | −0.43 | 0.02 |
| 5.40 | −0.56 | 0.12 |
| 5.50 | −1.12 | 0.53 |
| 5.60 | −1.51 | 0.34 |
| 5.70 | −1.17 | −0.81 |
| 5.80 | −0.61 | −1.19 |
| 5.90 | −0.41 | −0.64 |
| 6.00 | −0.61 | −1.05 |
| 6.10 | −0.55 | −1.27 |
| 6.20 | −0.10 | −0.82 |
| 6.30 | 0.70 | 0.60 |
| 6.40 | 1.80 | 2.00 |
| 6.50 | 1.64 | 1.01 |
| 6.60 | 0.73 | −0.82 |
| 6.70 | −0.33 | −0.91 |
| 6.80 | −0.86 | −0.71 |
| 6.90 | −0.92 | −1.56 |
| 7.00 | −0.78 | −0.99 |
| 7.10 | −0.47 | 0.80 |
| 7.20 | −0.38 | 1.25 |
| 7.30 | −0.39 | 0.40 |
| 7.40 | 0.71 | 0.31 |
| 7.50 | 1.91 | 0.82 |
| 7.60 | 1.98 | 0.20 |
| 7.70 | 1.54 | −1.00 |
| 7.80 | −0.48 | −1.13 |
| 7.90 | −1.42 | −1.45 |
| 8.00 | −1.61 | −1.40 |

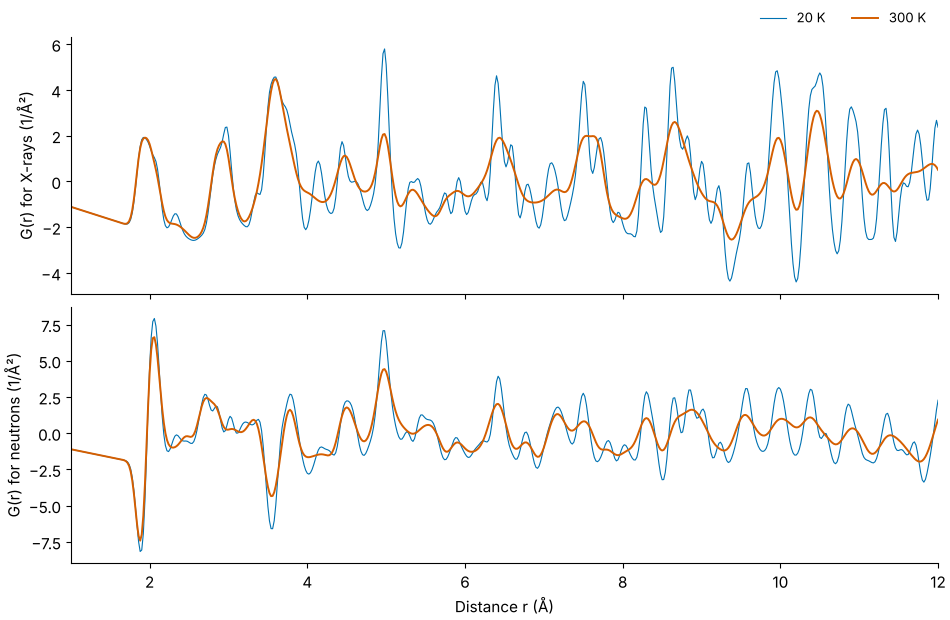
The reduced pair distribution function of S4 at 20 and 300 K, weighted for X-rays and for neutrons. The peaks' widths come from harmonic vibration alone, with no instrument's blur.

#### Kinetic energies and isotopes

An atom's kinetic energy K is half of its share of every mode's energy, and its mean force constant is its mass times its mean square angular frequency. K exceeds the classical 3kT/2 by an amount that, when hot, goes as the force constant over the mass, so among one element's sites the stiffest draws the heavy isotopes most. Modes too soft to count elsewhere are given their classical energy here. For a nominal isotope one unit heavier than the element's mean mass m, whether or not it has one, ln β = (K/kT − 3/2)/(m + 1), to first order in the mass. For the first site below at 300 K that is (53.654/25.852 − 1.5)/(16.00 + 1) = 33.85×10⁻³. Between two phases at equilibrium the difference of their 1000 ln β is the vibrational part of the fractionation, per thousand. In the heaviest elements the nucleus's size matters more.

| Element | Atoms | Nearest neighbour (Å) | K at 20 K (meV) | K at 300 K | K at 600 K | Force constant (N/m) | 1000 ln β at 300 K | At 600 K |
| --- | --- | --- | --- | --- | --- | --- | --- | --- |
| O | 2 | 1.892 | 42.052 | 53.654 | 85.512 | 207 | 33.85 | 9.05 |
| O | 2 | 1.916 | 42.755 | 54.080 | 85.745 | 213 | 34.82 | 9.32 |
| O | 2 | 1.877 | 43.374 | 54.610 | 86.057 | 221 | 36.03 | 9.67 |
| O | 2 | 1.857 | 43.749 | 56.079 | 87.053 | 250 | 39.37 | 10.81 |
| O | 2 | 1.915 | 43.040 | 54.225 | 85.825 | 215 | 35.15 | 9.41 |
| O | 2 | 1.940 | 48.155 | 58.152 | 88.181 | 279 | 44.09 | 12.09 |
| O | 2 | 1.864 | 43.123 | 54.442 | 85.963 | 219 | 35.64 | 9.57 |
| O | 2 | 1.936 | 46.927 | 56.899 | 87.373 | 257 | 41.24 | 11.17 |
| O | 2 | 1.827 | 41.576 | 54.240 | 85.947 | 220 | 35.18 | 9.55 |
| Mn | 2 | 1.857 | 31.232 | 48.176 | 82.547 | 445 | 6.50 | 1.73 |
| Mn | 2 | 1.827 | 31.211 | 48.255 | 82.599 | 450 | 6.55 | 1.74 |
| Mn | 2 | 1.864 | 30.748 | 47.958 | 82.427 | 434 | 6.35 | 1.68 |
| Ni | 1 | 2.045 | 18.081 | 41.972 | 79.191 | 153 | 2.07 | 0.53 |
| Ni | 2 | 2.015 | 22.454 | 43.755 | 80.133 | 243 | 3.23 | 0.83 |
| Hg | 2 | 2.092 | 7.878 | 39.631 | 77.997 | 142 | 0.16 | 0.04 |
| Hg | 1 | 1.993 | 8.680 | 40.091 | 78.253 | 227 | 0.25 | 0.07 |

### Limits

As a test, six supercells were drawn from the harmonic phonons' own distribution of displacements, with zero-point motion. This is the rms force that the harmonic constants miss in them, as a share of the whole, at the first of 100, 300 and 600 K where it passes 40%. The test's supercell is smaller than the phonons', and has harmonic constants of its own. A large share need not shift an element's mean frequency much.

| T (K) | All atoms of S4 | O | Mn | Ni | Hg |
| --- | --- | --- | --- | --- | --- |
| 600 | 29% | 29% | 26% | 32% | 44% |

The motion is harmonic, so the peaks are symmetric. These values have no error bar of their own. The potential has no spins, so magnetic order, its heat capacity and its coupling to the lattice are left out. For Hg in S4 44% of the rms force isn't harmonic at 600 K, so that element's motion is rough from there. No separate long-range electric term is added to the phonons, so the splitting of longitudinal from transverse optical modes is missing at Γ and rough near it. Neutrons are strongly absorbed by natural Hg, and that absorption is left out.

## Optical properties of Mn2NiHgO6 in polymorph S4

It is one ordered structure, in space group P-1.

#### Set-up

The cell has 30 atoms, and these vectors in Å, which fix the axes x, y and z and all fractional coordinates: a₁ = (4.9561, -0.0149, 0.0077); a₂ = (1.4780, 8.1486, -0.0233); a₃ = (0.7569, 1.7515, 8.3948). The ground state is that of r²SCAN+rVV10 in VASP, at 600 eV on a 4×2×2 mesh, with 312 valence electrons. A Hubbard U − J of 1.8 eV on the d shell of Mn and 3.2 eV on the d shell of Ni is added, as calculated in VASP for this composition, chosen within the range tried to match HSE06's moment, and the structure is kept as it was relaxed, without a U and with the relaxation's own spins. The spins are in the lowest collinear order that was found for a cell of 30 atoms, with opposed sublattices.

```
       N       E                     dE             d eps       ncg     rms          rms(c)
DAV:   1     0.107258829400E+05    0.10726E+05   -0.14332E+05 14073   0.405E+03
DAV:   2     0.302148015450E+04   -0.77044E+04   -0.71012E+04 12123   0.166E+03
DAV:   3     0.344530905577E+03   -0.26769E+04   -0.24911E+04 16524   0.102E+03
DAV:   4    -0.298966353933E+03   -0.64350E+03   -0.56268E+03 18164   0.609E+02
DAV:   5    -0.491756935508E+03   -0.19279E+03   -0.16557E+03 18108   0.422E+02
DAV:   6    -0.565804323786E+03   -0.74047E+02   -0.67887E+02 18320   0.266E+02    0.868E+01
DAV:   7    -0.410701219306E+03    0.15510E+03   -0.42672E+02 17136   0.334E+02    0.466E+01
DAV:   8    -0.413647387104E+03   -0.29462E+01   -0.14248E+02 18208   0.174E+02    0.308E+01
DAV:   9    -0.417409398139E+03   -0.37620E+01   -0.38664E+01 17936   0.913E+01    0.243E+01
DAV:  10    -0.418888972521E+03   -0.14796E+01   -0.18640E+01 17584   0.592E+01    0.117E+01
DAV:  11    -0.419811771625E+03   -0.92280E+00   -0.75470E+00 18296   0.394E+01    0.703E+00
DAV:  12    -0.419827768368E+03   -0.15997E-01   -0.15658E+00 18160   0.200E+01    0.258E+00
DAV:  13    -0.419762158803E+03    0.65610E-01   -0.63399E-01 18144   0.939E+00    0.166E+00
DAV:  14    -0.419783378254E+03   -0.21219E-01   -0.25579E-01 18336   0.676E+00    0.684E-01
DAV:  15    -0.419786867295E+03   -0.34890E-02   -0.60843E-02 18320   0.344E+00    0.702E-01
DAV:  16    -0.419788362786E+03   -0.14955E-02   -0.18449E-02 18336   0.154E+00    0.298E-01
DAV:  17    -0.419788980893E+03   -0.61811E-03   -0.73422E-03 18320   0.108E+00    0.163E-01
DAV:  18    -0.419789309967E+03   -0.32907E-03   -0.26773E-03 17448   0.635E-01    0.685E-02
DAV:  19    -0.419789468788E+03   -0.15882E-03   -0.11206E-03 15184   0.408E-01    0.410E-02
DAV:  20    -0.419789585366E+03   -0.11658E-03   -0.49542E-04 14400   0.306E-01    0.303E-02
DAV:  21    -0.419789607357E+03   -0.21991E-04   -0.16261E-04 11736   0.156E-01    0.256E-02
DAV:  22    -0.419789660445E+03   -0.53088E-04   -0.66281E-05  9760   0.154E-01    0.182E-02
DAV:  23    -0.419789716737E+03   -0.56293E-04   -0.46595E-05  9800   0.206E-01    0.160E-02
DAV:  24    -0.419789720975E+03   -0.42372E-05   -0.12067E-05  7656   0.849E-02
   1 F= -.41978972E+03 E0= -.41978972E+03  d E =-.889274E-73  mag=    15.9999
```

Its density was then held while many empty bands were found on other meshes. ε₂ is the sum of the squared dipoles of all the vertical transitions at each energy, broadened by Gaussians of 0.1 eV, since tetrahedra need too much memory in so large a cell. This treats electrons and holes as independent, so it has no excitons, no local fields and no transitions that need a phonon. These are the optical run's main settings.

```
ENCUT = 600
NBANDS = 272
ISMEAR = 0
SIGMA = 0.1
ISPIN = 2
LDAU = True
LDAUL = -1 2 2 -1
LDAUU = 0.0 1.8 3.2 0.0
METAGGA = R2SCAN
LUSE_VDW = True
BPARAM = 11.95
CPARAM = 0.0093
ICHARG = 11
LOPTICS = True
OMEGAMAX = 120
NEDOS = 12001
CSHIFT = 1e-06
```

#### Convergence

On the 3×2×1 mesh VASP's real part begins with the static tensor:

```
  frequency dependent      REAL DIELECTRIC FUNCTION (independent particle, no local field effects) density-density
     E(ev)        X           Y           Z
    0.000000    6.598615    6.500909    6.441477
```

On the 4×3×2 mesh VASP's real part begins with the static tensor:

```
  frequency dependent      REAL DIELECTRIC FUNCTION (independent particle, no local field effects) density-density
     E(ev)        X           Y           Z
    0.000000    6.528791    6.441993    6.408478
```

| Mesh | Distinct points | Bands | Complete to (eV) | Least direct gap (eV) | ε₁(0) along x | Along y | Along z | Mean |
| --- | --- | --- | --- | --- | --- | --- | --- | --- |
| 3×2×1 | 4 | 272 | 25.19 | 1.812 | 6.597 | 6.500 | 6.440 | 6.512 |
| 4×3×2 | 14 | 272 | 24.62 | 1.737 | 6.528 | 6.441 | 6.407 | 6.459 |

A run is complete up to its top band's lowest level, measured from the valence top. VASP rounds the number of bands up to suit its processors, so two meshes can have unlike numbers. The finer mesh is the one used from here on. As a check, the static limit was also summed directly from the dipoles at the mesh's points, as ε = 1 + (8π e²/V) Σ w r²/ΔE, where r² is the squared dipole as a mean over x, y and z, with e² = 14.400 eV Å, V = 339.39 Å³ and w each point's weight with its spins. That gives 6.458, against 6.460 from VASP. Up to 22 eV, where both runs are complete, this sum is 6.319 on the coarser mesh and 6.266 on the finer. The table shows how this sum and the oscillator strengths build up with the transitions' energy.

| Up to (eV) | ε₁(0) so far | Electrons' worth of strength |
| --- | --- | --- |
| 2 | 1.041 | 0.04 |
| 3 | 1.664 | 1.10 |
| 4 | 2.814 | 4.58 |
| 5 | 3.776 | 9.35 |
| 6 | 4.452 | 14.35 |
| 7 | 4.876 | 18.73 |
| 8 | 5.156 | 22.58 |
| 9 | 5.354 | 26.07 |
| 10 | 5.484 | 28.94 |
| 12 | 5.670 | 34.44 |
| 14 | 5.814 | 40.41 |
| 16 | 5.941 | 47.47 |
| 18 | 6.071 | 56.73 |
| 20 | 6.180 | 66.34 |
| 22 | 6.266 | 75.67 |
| 24 | 6.333 | 84.35 |
| 26 | 6.382 | 91.89 |
| 28 | 6.411 | 97.02 |
| 30 | 6.425 | 99.83 |
| all | 6.458 | 121.76 |

A complete set of bands would give about the cell's 312 electrons, so 190 are missing, all in transitions above 24.62 eV. One electron's strength at the energy ΔE adds (4π e² ħ²/mV)/ΔE² = 4.06 eV²/ΔE² to the static permittivity. So the permittivity here is too low, by at most 190 × 4.06/24.62² = 1.28, and by less as far as those transitions lie higher.

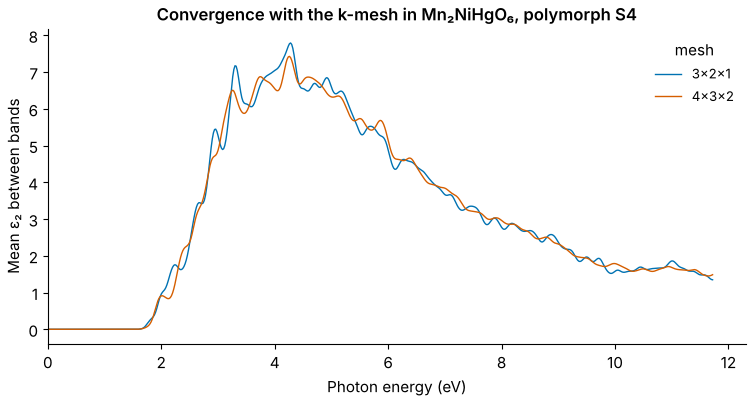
The mean ε₂ of transitions between bands on each k-mesh, as calculated, with no shift and no further smoothing.

#### The gap

The band edges were sought on the finer mesh and in a further run at the held density, at Γ and at the points where the band edges lay without a U. These are VASP's levels in eV round the gap, where the edges and the least direct gap lie.

```
 spin component 2
 k-point     3 :       0.0000    0.0000    0.0000
  band No.  band energies     occupation
    147       4.1205      1.00000
    148       4.3429      1.00000
    149       6.8700      0.00000
    150       7.0055      0.00000
 spin component 1
 k-point     1 :       0.5000    0.0000    0.0000
  band No.  band energies     occupation
    163       3.9492      1.00000
    164       4.1842      1.00000
    165       5.9215      0.00000
    166       6.4118      0.00000
```

So r²SCAN+rVV10+U has the valence top at Γ, spin 2 and the conduction bottom at (0.5, 0, 0), spin 1, and its gap is 5.9215 − 4.3429 = 1.579 eV. The least direct gap is 1.737 eV, at (0.5, 0, 0), spin 1.

A semilocal functional tends to make gaps too narrow, so the levels were calculated again in the hybrid HSE06, with no U. A gap needs fewer k-points than a spectrum does. It was run at 500 eV on a 3×2×2 mesh, with the points where the band edges lay without a U added at no weight where the mesh lacks them. r²SCAN+U was run first with the same settings and no rVV10, to give the starting orbitals and a gap to compare with.

```
 spin component 1
 k-point     1 :       0.0000    0.0000    0.0000
  band No.  band energies     occupation
    163       4.1592      1.00000
    164       4.2359      1.00000
    165       6.4137      0.00000
    166       6.4509      0.00000
 k-point     2 :       0.3333    0.0000    0.0000
  band No.  band energies     occupation
    163       4.0281      1.00000
    164       4.2161      1.00000
    165       6.0314      0.00000
    166       6.4077      0.00000
 k-point     3 :       0.0000    0.5000    0.0000
  band No.  band energies     occupation
    163       3.9888      1.00000
    164       4.2619      1.00000
    165       6.2631      0.00000
    166       6.5363      0.00000
 k-point     4 :       0.3333    0.5000    0.0000
  band No.  band energies     occupation
    163       4.0690      1.00000
    164       4.1825      1.00000
    165       6.0146      0.00000
    166       6.3182      0.00000
 k-point     5 :       0.0000    0.0000    0.5000
  band No.  band energies     occupation
    163       4.0528      1.00000
    164       4.2384      1.00000
    165       6.2412      0.00000
    166       6.5704      0.00000
 k-point     6 :       0.3333    0.0000    0.5000
  band No.  band energies     occupation
    163       4.0396      1.00000
    164       4.2555      1.00000
    165       6.3226      0.00000
    166       6.3776      0.00000
 k-point     7 :       0.0000    0.5000    0.5000
  band No.  band energies     occupation
    163       4.0052      1.00000
    164       4.2766      1.00000
    165       6.4339      0.00000
    166       6.5373      0.00000
 k-point     8 :       0.3333    0.5000    0.5000
  band No.  band energies     occupation
    163       4.0354      1.00000
    164       4.2622      1.00000
    165       6.0819      0.00000
    166       6.3821      0.00000
 k-point     9 :      -0.4000    0.0000    0.3333
  band No.  band energies     occupation
    163       4.0011      1.00000
    164       4.2306      1.00000
    165       6.1914      0.00000
    166       6.3617      0.00000
 k-point    10 :      -0.5000    0.0000    0.0000
  band No.  band energies     occupation
    163       3.9677      1.00000
    164       4.2016      1.00000
    165       5.9428      0.00000
    166       6.4320      0.00000
 spin component 2
 k-point     1 :       0.0000    0.0000    0.0000
  band No.  band energies     occupation
    147       4.1417      1.00000
    148       4.3621      1.00000
    149       6.9069      0.00000
    150       7.0308      0.00000
 k-point     2 :       0.3333    0.0000    0.0000
  band No.  band energies     occupation
    147       4.1369      1.00000
    148       4.3028      1.00000
    149       6.8794      0.00000
    150       7.0365      0.00000
 k-point     3 :       0.0000    0.5000    0.0000
  band No.  band energies     occupation
    147       4.1632      1.00000
    148       4.3554      1.00000
    149       7.0319      0.00000
    150       7.1016      0.00000
 k-point     4 :       0.3333    0.5000    0.0000
  band No.  band energies     occupation
    147       4.0987      1.00000
    148       4.2899      1.00000
    149       6.8912      0.00000
    150       7.0258      0.00000
 k-point     5 :       0.0000    0.0000    0.5000
  band No.  band energies     occupation
    147       4.1698      1.00000
    148       4.3017      1.00000
    149       6.8878      0.00000
    150       7.0061      0.00000
 k-point     6 :       0.3333    0.0000    0.5000
  band No.  band energies     occupation
    147       4.1442      1.00000
    148       4.2202      1.00000
    149       6.8914      0.00000
    150       6.9878      0.00000
 k-point     7 :       0.0000    0.5000    0.5000
  band No.  band energies     occupation
    147       4.1868      1.00000
    148       4.3132      1.00000
    149       6.8600      0.00000
    150       6.9788      0.00000
 k-point     8 :       0.3333    0.5000    0.5000
  band No.  band energies     occupation
    147       4.0807      1.00000
    148       4.2594      1.00000
    149       6.7473      0.00000
    150       6.9334      0.00000
 k-point     9 :      -0.4000    0.0000    0.3333
  band No.  band energies     occupation
    147       4.1525      1.00000
    148       4.2494      1.00000
    149       6.8787      0.00000
    150       6.9270      0.00000
 k-point    10 :      -0.5000    0.0000    0.0000
  band No.  band energies     occupation
    147       4.2062      1.00000
    148       4.2676      1.00000
    149       6.8607      0.00000
    150       6.9150      0.00000
```

Its gap is 5.9428 − 4.3621 = 1.581 eV, and its least direct gap among these few points 1.741 eV. The hybrid then took these settings and cycles.

```
ENCUT = 500
NBANDS = 184
ISPIN = 2
GGA = PE
LHFCALC = True
HFSCREEN = 0.20787
PRECFOCK = Fast
```

```
       N       E                     dE             d eps       ncg     rms          rms(c)
DAV:   1    -0.268197086507E+03   -0.26820E+03   -0.43367E+00 13240   0.309E+01    0.285E+00
DAV:   2    -0.268199690868E+03   -0.26044E-02   -0.65714E-01 14656   0.121E+01    0.196E+00
DAV:   3    -0.268203963005E+03   -0.42721E-02   -0.14504E-01 14240   0.637E+00    0.157E+00
DAV:   4    -0.268198792319E+03    0.51707E-02   -0.44098E-02 13816   0.277E+00    0.115E+00
DAV:   5    -0.268195854854E+03    0.29375E-02   -0.15673E-02 10936   0.157E+00    0.833E-01
DAV:   6    -0.268195729228E+03    0.12563E-03   -0.10136E-02 10048   0.121E+00    0.623E-01
DAV:   7    -0.268195040760E+03    0.68847E-03   -0.10905E-03  5424   0.904E-01    0.459E-01
DAV:   8    -0.268194734188E+03    0.30657E-03   -0.11464E-03  5336   0.489E-01    0.340E-01
DAV:   9    -0.268194541676E+03    0.19251E-03   -0.64519E-04  4744   0.541E-01
   1 F= -.26819454E+03 E0= -.26819454E+03  d E =-.194512E-36  mag=    16.0000
```

These are its levels at every point that was run.

```
 spin component 1
 k-point     1 :       0.0000    0.0000    0.0000
  band No.  band energies     occupation
    163       3.4690      1.00000
    164       3.5069      1.00000
    165       6.7737      0.00000
    166       6.8073      0.00000
 k-point     2 :       0.3333    0.0000    0.0000
  band No.  band energies     occupation
    163       3.2630      1.00000
    164       3.5417      1.00000
    165       6.3360      0.00000
    166       6.7557      0.00000
 k-point     3 :       0.0000    0.5000    0.0000
  band No.  band energies     occupation
    163       3.3286      1.00000
    164       3.4830      1.00000
    165       6.6071      0.00000
    166       6.9263      0.00000
 k-point     4 :       0.3333    0.5000    0.0000
  band No.  band energies     occupation
    163       3.4123      1.00000
    164       3.4747      1.00000
    165       6.3027      0.00000
    166       6.6513      0.00000
 k-point     5 :       0.0000    0.0000    0.5000
  band No.  band energies     occupation
    163       3.3998      1.00000
    164       3.4811      1.00000
    165       6.5930      0.00000
    166       6.9369      0.00000
 k-point     6 :       0.3333    0.0000    0.5000
  band No.  band energies     occupation
    163       3.3045      1.00000
    164       3.5065      1.00000
    165       6.6627      0.00000
    166       6.7340      0.00000
 k-point     7 :       0.0000    0.5000    0.5000
  band No.  band energies     occupation
    163       3.3207      1.00000
    164       3.5089      1.00000
    165       6.8137      0.00000
    166       6.9105      0.00000
 k-point     8 :       0.3333    0.5000    0.5000
  band No.  band energies     occupation
    163       3.3389      1.00000
    164       3.5163      1.00000
    165       6.4136      0.00000
    166       6.7299      0.00000
 k-point     9 :      -0.4000    0.0000    0.3333
  band No.  band energies     occupation
    163       3.2801      1.00000
    164       3.4842      1.00000
    165       6.5119      0.00000
    166       6.7112      0.00000
 k-point    10 :      -0.5000    0.0000    0.0000
  band No.  band energies     occupation
    163       3.2115      1.00000
    164       3.5300      1.00000
    165       6.2280      0.00000
    166       6.7855      0.00000
 spin component 2
 k-point     1 :       0.0000    0.0000    0.0000
  band No.  band energies     occupation
    147       3.5313      1.00000
    148       3.7494      1.00000
    149       7.2516      0.00000
    150       7.3344      0.00000
 k-point     2 :       0.3333    0.0000    0.0000
  band No.  band energies     occupation
    147       3.5354      1.00000
    148       3.6894      1.00000
    149       7.2011      0.00000
    150       7.3771      0.00000
 k-point     3 :       0.0000    0.5000    0.0000
  band No.  band energies     occupation
    147       3.5536      1.00000
    148       3.7431      1.00000
    149       7.3614      0.00000
    150       7.3854      0.00000
 k-point     4 :       0.3333    0.5000    0.0000
  band No.  band energies     occupation
    147       3.4931      1.00000
    148       3.6830      1.00000
    149       7.1848      0.00000
    150       7.3839      0.00000
 k-point     5 :       0.0000    0.0000    0.5000
  band No.  band energies     occupation
    147       3.5568      1.00000
    148       3.6939      1.00000
    149       7.1610      0.00000
    150       7.3328      0.00000
 k-point     6 :       0.3333    0.0000    0.5000
  band No.  band energies     occupation
    147       3.5375      1.00000
    148       3.6170      1.00000
    149       7.2042      0.00000
    150       7.2971      0.00000
 k-point     7 :       0.0000    0.5000    0.5000
  band No.  band energies     occupation
    147       3.5729      1.00000
    148       3.7039      1.00000
    149       7.1631      0.00000
    150       7.3066      0.00000
 k-point     8 :       0.3333    0.5000    0.5000
  band No.  band energies     occupation
    147       3.4741      1.00000
    148       3.6573      1.00000
    149       7.0450      0.00000
    150       7.2255      0.00000
 k-point     9 :      -0.4000    0.0000    0.3333
  band No.  band energies     occupation
    147       3.5471      1.00000
    148       3.6433      1.00000
    149       7.2039      0.00000
    150       7.2422      0.00000
 k-point    10 :      -0.5000    0.0000    0.0000
  band No.  band energies     occupation
    147       3.6072      1.00000
    148       3.6521      1.00000
    149       7.1825      0.00000
    150       7.2577      0.00000
```

The valence top lies at Γ in spin 2 and the conduction bottom at (-0.5, 0, 0) in spin 1, so the gap is 6.2280 − 3.7494 = 2.479 eV. Among these points the least direct gap is 2.698 eV, at (-0.5, 0, 0). At the same settings the hybrid thus changes the gap by +0.898 eV. Those settings, with no rVV10, a lower cutoff and fewer points, take the gap from r²SCAN+rVV10+U's 1.579 to 1.581 eV, which no error bar here covers. Against the gap of the spectrum's own bands, HSE06's lies 2.4786 − 1.5786 = 0.9000 eV higher. Moving all their empty levels up by that puts their least direct gap at 1.737 + 0.900 = 2.64 eV.

These are the gaps within each spin, from the levels of those two runs.

| Spin | r²SCAN+U (eV) | HSE06 (eV) | Change |
| --- | --- | --- | --- |
| 1 | 1.666 | 2.687 | +1.021 |
| 2 | 2.385 | 3.296 | +0.911 |

For an error bar both were run again on a 2×2×1 mesh. First r²SCAN+U, then HSE06:

```
 spin component 2
 k-point     1 :       0.0000    0.0000    0.0000
  band No.  band energies     occupation
    147       4.1413      1.00000
    148       4.3621      1.00000
    149       6.9092      0.00000
    150       7.0318      0.00000
 spin component 1
 k-point     2 :       0.5000    0.0000    0.0000
  band No.  band energies     occupation
    163       3.9686      1.00000
    164       4.2028      1.00000
    165       5.9362      0.00000
    166       6.4282      0.00000
```

```
 spin component 2
 k-point     1 :       0.0000    0.0000    0.0000
  band No.  band energies     occupation
    147       3.5224      1.00000
    148       3.7407      1.00000
    149       7.2588      0.00000
    150       7.3402      0.00000
 spin component 1
 k-point     2 :       0.5000    0.0000    0.0000
  band No.  band energies     occupation
    163       3.2093      1.00000
    164       3.5125      1.00000
    165       6.2450      0.00000
    166       6.7929      0.00000
```

Here the gaps are 5.9362 − 4.3621 = 1.574 eV and 6.2450 − 3.7407 = 2.504 eV, so the hybrid's change is +0.930 eV. HSE06's gaps on the two meshes differ by |2.4786 − 2.5043| = 0.0257 eV.

Spin–orbit coupling was left out, since without a U no p, d or f shell of arsenic or a heavier element makes up 5% of either band edge.

#### Which transitions are allowed

A transition's oscillator strength along an axis is f = ΔE |r|² / (ħ²/2m), with r the dipole between its two states, read from VASP's file WAVEDER. It is added up over degenerate levels, for one spin. ħ²/2m is 3.810 eV Å². Here and below, physical constants are CODATA's. V1 is the highest filled band and C1 the lowest empty one. Here a transition counts as allowed if f reaches 0.05 along some axis, as forbidden if it stays under 0.001, and as weak in between. These are the lowest at the points of the further run, among those from at most the 11 highest filled bands to at most the 7 lowest empty ones, with r²SCAN+rVV10+U's own energies.

At (0.5, 0, 0):

| ΔE (eV) | Spin | From | To | r² along x, y, z (Å²) | f along x | f along y | f along z | Kind |
| --- | --- | --- | --- | --- | --- | --- | --- | --- |
| 1.737 | 1 | V1 (O p 56%, Mn d 21% and Hg d 10%) | C1 (Mn d 59% and O p 24%) | 0.0000, 0.0000, 0.0000 | 0.0000 | 0.0000 | 0.0000 | forbidden |
| 1.972 | 1 | V2 (O p 71% and Mn d 15%) | C1 (Mn d 59% and O p 24%) | 0.0635, 0.0413, 0.0282 | 0.0329 | 0.0214 | 0.0146 | weak |
| 2.025 | 1 | V3 (O p 60%, Mn d 20% and Ni d 13%) | C1 (Mn d 59% and O p 24%) | 0.0000, 0.0000, 0.0000 | 0.0000 | 0.0000 | 0.0000 | forbidden |
| 2.228 | 1 | V1 (O p 56%, Mn d 21% and Hg d 10%) | C2 (Mn d 63% and O p 26%) | 0.1266, 0.1053, 0.0632 | 0.0740 | 0.0616 | 0.0370 | allowed |
| 2.244 | 1 | V4 (O p 68%, Mn d 14% and Ni d 13%) | C1 (Mn d 59% and O p 24%) | 0.0000, 0.0000, 0.0000 | 0.0000 | 0.0000 | 0.0000 | forbidden |
| 2.344 | 1 | V5 (O p 42%, Ni d 38% and Mn d 15%) | C1 (Mn d 59% and O p 24%) | 0.0040, 0.0104, 0.3582 | 0.0025 | 0.0064 | 0.2204 | allowed |
| 2.364 | 1 | V1 (O p 56%, Mn d 21% and Hg d 10%) | C3 (Mn d 52% and O p 30%) | 0.0000, 0.0000, 0.0000 | 0.0000 | 0.0000 | 0.0000 | forbidden |
| 2.374 | 1 | V6 (O p 43%, Ni d 40% and Mn d 13%) | C1 (Mn d 59% and O p 24%) | 0.0153, 0.0310, 0.1980 | 0.0095 | 0.0193 | 0.1234 | allowed |
| 2.396 | 1 | V7 (O p 49%, Ni d 29% and Mn d 15%) | C1 (Mn d 59% and O p 24%) | 0.0000, 0.0000, 0.0000 | 0.0000 | 0.0000 | 0.0000 | forbidden |
| 2.423 | 1 | V8 (O p 69% and Mn d 14%) | C1 (Mn d 59% and O p 24%) | 0.0081, 0.0255, 0.0150 | 0.0051 | 0.0162 | 0.0095 | weak |
| 2.463 | 1 | V2 (O p 71% and Mn d 15%) | C2 (Mn d 63% and O p 26%) | 0.0000, 0.0000, 0.0000 | 0.0000 | 0.0000 | 0.0000 | forbidden |
| 2.503 | 1 | V9 (Ni d 41%, O p 38% and Mn d 14%) | C1 (Mn d 59% and O p 24%) | 0.0000, 0.0000, 0.0000 | 0.0000 | 0.0000 | 0.0000 | forbidden |

At (-0.4, 0, 0.333):

| ΔE (eV) | Spin | From | To | r² along x, y, z (Å²) | f along x | f along y | f along z | Kind |
| --- | --- | --- | --- | --- | --- | --- | --- | --- |
| 1.957 | 1 | V1 (O p 56%, Mn d 26% and Hg d 10%) | C1 (Mn d 60% and O p 27%) | 0.0096, 0.0013, 0.0087 | 0.0049 | 0.0006 | 0.0045 | weak |
| 2.129 | 1 | V1 (O p 56%, Mn d 26% and Hg d 10%) | C2 (Mn d 56% and O p 27%) | 0.1073, 0.0688, 0.1280 | 0.0599 | 0.0384 | 0.0715 | allowed |
| 2.187 | 1 | V2 (O p 69% and Mn d 15%) | C1 (Mn d 60% and O p 27%) | 0.0075, 0.0117, 0.0576 | 0.0043 | 0.0067 | 0.0331 | weak |
| 2.222 | 1 | V3 (O p 61%, Mn d 19% and Ni d 11%) | C1 (Mn d 60% and O p 27%) | 0.3626, 0.0411, 0.2736 | 0.2115 | 0.0240 | 0.1595 | allowed |
| 2.270 | 1 | V1 (O p 56%, Mn d 26% and Hg d 10%) | C3 (Mn d 61% and O p 28%) | 0.0107, 0.0490, 0.0146 | 0.0064 | 0.0292 | 0.0087 | weak |
| 2.359 | 1 | V2 (O p 69% and Mn d 15%) | C2 (Mn d 56% and O p 27%) | 0.0303, 0.0003, 0.0288 | 0.0188 | 0.0002 | 0.0178 | weak |
| 2.367 | 1 | V1 (O p 56%, Mn d 26% and Hg d 10%) | C4 (Mn d 59% and O p 29%) | 0.0009, 0.0003, 0.3818 | 0.0006 | 0.0002 | 0.2372 | allowed |
| 2.394 | 1 | V3 (O p 61%, Mn d 19% and Ni d 11%) | C2 (Mn d 56% and O p 27%) | 0.1098, 0.0144, 0.0047 | 0.0690 | 0.0090 | 0.0030 | allowed |
| 2.400 | 1 | V4 (O p 57%, Ni d 19% and Mn d 17%) | C1 (Mn d 60% and O p 27%) | 0.0337, 0.0233, 0.1450 | 0.0212 | 0.0147 | 0.0914 | allowed |
| 2.501 | 1 | V2 (O p 69% and Mn d 15%) | C3 (Mn d 61% and O p 28%) | 0.1809, 0.0309, 0.1250 | 0.1187 | 0.0203 | 0.0820 | allowed |
| 2.530 | 1 | V5 (O p 47%, Ni d 36% and Mn d 10%) | C1 (Mn d 60% and O p 27%) | 0.0159, 0.0033, 0.0111 | 0.0105 | 0.0022 | 0.0074 | weak |
| 2.535 | 1 | V3 (O p 61%, Mn d 19% and Ni d 11%) | C3 (Mn d 61% and O p 28%) | 0.0034, 0.0002, 0.0673 | 0.0023 | 0.0001 | 0.0448 | weak |

At Γ:

| ΔE (eV) | Spin | From | To | r² along x, y, z (Å²) | f along x | f along y | f along z | Kind |
| --- | --- | --- | --- | --- | --- | --- | --- | --- |
| 2.178 | 1 | V1 (O p 63% and Mn d 27%) | C1 (Mn d 59% and O p 30%) | 0.0000, 0.0000, 0.0000 | 0.0000 | 0.0000 | 0.0000 | forbidden |
| 2.216 | 1 | V1 (O p 63% and Mn d 27%) | C2 (Mn d 52% and O p 31%) | 0.0491, 0.0010, 0.0302 | 0.0286 | 0.0006 | 0.0176 | weak |
| 2.252 | 1 | V2 (O p 60%, Ni d 16% and Mn d 11%) | C1 (Mn d 59% and O p 30%) | 0.0077, 0.0173, 0.6247 | 0.0045 | 0.0102 | 0.3693 | allowed |
| 2.290 | 1 | V2 (O p 60%, Ni d 16% and Mn d 11%) | C2 (Mn d 52% and O p 31%) | 0.0000, 0.0000, 0.0000 | 0.0000 | 0.0000 | 0.0000 | forbidden |
| 2.307 | 1 | V1 (O p 63% and Mn d 27%) | C3 (Mn d 62% and O p 27%) | 0.0000, 0.0000, 0.0000 | 0.0000 | 0.0000 | 0.0000 | forbidden |
| 2.381 | 1 | V2 (O p 60%, Ni d 16% and Mn d 11%) | C3 (Mn d 62% and O p 27%) | 0.0526, 0.0336, 0.0000 | 0.0328 | 0.0210 | 0.0000 | weak |
| 2.527 | 2 | V1 (O p 64% and Ni d 31%) | C1 (Mn d 43%, O p 20% and Hg s 17%) | 0.0000, 0.0000, 0.0000 | 0.0000 | 0.0000 | 0.0000 | forbidden |
| 2.559 | 1 | V3 (O p 62% and Mn d 27%) | C1 (Mn d 59% and O p 30%) | 0.0455, 0.0272, 0.0798 | 0.0306 | 0.0183 | 0.0536 | allowed |
| 2.564 | 1 | V4 (O p 64%, Mn d 13% and Hg d 10%) | C1 (Mn d 59% and O p 30%) | 0.0000, 0.0000, 0.0000 | 0.0000 | 0.0000 | 0.0000 | forbidden |
| 2.596 | 1 | V3 (O p 62% and Mn d 27%) | C2 (Mn d 52% and O p 31%) | 0.0000, 0.0000, 0.0000 | 0.0000 | 0.0000 | 0.0000 | forbidden |
| 2.601 | 1 | V4 (O p 64%, Mn d 13% and Hg d 10%) | C2 (Mn d 52% and O p 31%) | 0.1256, 0.0107, 0.0152 | 0.0858 | 0.0073 | 0.0104 | allowed |
| 2.603 | 1 | V1 (O p 63% and Mn d 27%) | C4 (Mn d 59% and O p 34%) | 0.0000, 0.0000, 0.0000 | 0.0000 | 0.0000 | 0.0000 | forbidden |

The lowest transition, at (0.5, 0, 0), goes from O p 56%, Mn d 21% and Hg d 10% to Mn d 59% and O p 24%. It is forbidden. The lowest allowed one at the points listed lies 0.392 eV higher, at (-0.4, 0, 0.333).

#### The spectrum

These are rows of VASP's imaginary part, every 0.1 eV and then every 0.5, on the 4×3×2 mesh, from just under the gap, before any shift.

```
  frequency dependent IMAGINARY DIELECTRIC FUNCTION (independent particle, no local field effects) density-density
     E(ev)      X         Y         Z
    1.500000    0.000041    0.000023    0.000001
    1.600000    0.003605    0.002198    0.000103
    1.700000    0.051887    0.033516    0.003323
    1.800000    0.262036    0.120544    0.066930
    1.900000    0.939608    0.246004    0.502777
    2.000000    1.444235    0.323968    0.975227
    2.100000    1.152948    0.308091    1.056973
    2.200000    1.165596    0.340103    1.476373
    2.300000    2.044151    0.632522    2.301987
    2.400000    2.557354    0.932609    3.073163
    2.500000    2.820645    1.121122    3.208914
    2.600000    3.468464    1.802114    3.683782
    2.700000    3.929604    2.462082    3.735531
    2.800000    5.121252    2.885983    3.873566
    2.900000    5.517546    3.844811    4.642091
    3.000000    5.309333    4.484536    4.802802
    3.100000    6.238411    5.548972    5.002128
    3.200000    7.055613    6.504226    5.342092
    3.300000    6.984944    6.889148    5.464362
    3.400000    6.358533    6.530560    5.007761
    3.500000    5.880229    6.364472    5.491384
    3.600000    5.826310    7.151390    6.010947
    3.700000    6.421426    7.709783    6.298718
    3.800000    6.688871    7.732471    6.064242
    3.900000    6.725704    7.815359    5.634644
    4.000000    6.440000    7.511579    5.749960
    4.100000    6.258095    7.296877    6.215199
    4.200000    6.772803    7.932340    6.963157
    4.300000    7.288411    7.758910    6.837281
    4.400000    6.904401    6.969905    6.364773
    4.500000    6.727310    7.029602    6.531256
    4.600000    6.891809    7.004216    6.675475
    4.700000    6.812779    7.089258    6.580548
    4.800000    6.198890    7.202130    6.570548
    4.900000    5.873529    7.203614    6.330978
    5.000000    5.784428    7.275896    5.956702
    5.100000    5.965779    7.005166    6.045626
    5.200000    5.685725    6.728794    6.292937
    5.300000    5.502269    5.984444    6.185692
    5.400000    5.504168    5.648799    5.917332
    5.500000    5.331926    6.031072    5.815055
    5.600000    5.173008    5.844415    5.642279
    5.700000    5.274125    5.535243    5.432487
    5.800000    5.412211    5.556496    5.721056
    5.900000    5.445252    5.803027    5.658543
    6.000000    4.975375    5.496659    4.990518
    6.100000    4.683668    4.756864    4.583129
    6.200000    4.570216    4.733857    4.583142
    6.300000    4.395978    4.888674    4.539358
    6.400000    4.583764    4.848914    4.473776
    6.500000    4.453455    4.561127    4.242303
    6.600000    4.032506    4.372567    4.117732
    6.700000    3.568617    4.412327    3.954654
    6.800000    3.439336    4.472514    3.905529
    6.900000    3.558848    4.291209    3.775019
    7.000000    3.486103    4.240964    3.793396
    7.100000    3.075720    4.286805    3.791426
    7.200000    2.873867    4.120601    3.895951
    7.300000    2.701894    3.766768    3.817764
    7.400000    2.630080    3.577586    3.537089
    7.500000    2.721832    3.435415    3.455521
    7.600000    2.690040    3.459019    3.391158
    7.700000    2.643002    3.320814    3.242452
    7.800000    2.684229    3.167205    3.145080
    7.900000    2.706960    3.176526    3.209870
    8.000000    2.550362    3.226635    3.112515
    8.100000    2.371444    3.062571    3.181318
    8.200000    2.433422    3.006165    3.110802
    8.300000    2.444353    2.979991    2.918948
    8.400000    2.404879    2.822328    2.901644
    8.500000    2.346502    2.690533    2.822327
    8.600000    2.248055    2.616732    2.549811
    8.700000    2.358868    2.541623    2.514722
    8.800000    2.362058    2.546253    2.611080
    8.900000    2.256456    2.449500    2.429792
    9.000000    2.203222    2.415968    2.354728
    9.100000    2.075160    2.338597    2.270955
    9.200000    2.070421    2.197117    2.053133
    9.300000    2.007219    2.071381    1.877897
    9.400000    2.029546    1.974392    1.869403
    9.500000    2.030755    1.913153    1.855476
    9.600000    1.929418    1.753979    1.819943
    9.700000    1.813982    1.685248    1.743447
    9.800000    1.700985    1.656906    1.777602
    9.900000    1.717868    1.716683    1.819436
   10.000000    1.839658    1.756772    1.774873
   10.100000    1.815236    1.689919    1.651176
   10.200000    1.736455    1.632172    1.580170
   10.300000    1.763286    1.520312    1.461058
   10.400000    1.817732    1.559157    1.422154
   10.500000    1.752913    1.597817    1.562784
   10.600000    1.631504    1.556438    1.616223
   10.700000    1.647292    1.593565    1.527875
   10.800000    1.765716    1.610594    1.551815
   10.900000    1.832717    1.569296    1.680863
   11.000000    1.771216    1.524623    1.746403
   11.100000    1.645919    1.497259    1.721893
   11.200000    1.638521    1.499108    1.724673
   11.300000    1.646424    1.476952    1.656891
   11.400000    1.666014    1.479316    1.723506
   11.500000    1.511239    1.495311    1.617377
   11.600000    1.408943    1.512233    1.453431
   11.700000    1.440071    1.480965    1.496395
   12.000000    1.432784    1.548297    1.440804
   12.500000    1.617313    1.385920    1.490969
   13.000000    1.535280    1.376011    1.524894
   13.500000    1.421451    1.245622    1.458180
   14.000000    1.462972    1.313528    1.464197
   14.500000    1.389967    1.380443    1.432518
   15.000000    1.657574    1.485299    1.421040
   15.500000    1.659201    1.584727    1.521605
   16.000000    1.680938    1.570446    1.507410
   16.500000    1.796337    1.745152    1.740428
   17.000000    1.924478    1.698644    1.797309
   17.500000    1.973663    1.627392    1.645076
   18.000000    1.893243    1.794411    1.673702
   18.500000    1.774486    1.677348    1.731771
   19.000000    1.758321    1.647707    1.439803
   19.500000    1.528662    1.531757    1.468047
   20.000000    1.466055    1.413878    1.471538
   20.500000    1.489803    1.492882    1.358059
   21.000000    1.397605    1.500916    1.401412
   21.500000    1.418520    1.395565    1.353389
   22.000000    1.387914    1.403899    1.366291
   22.500000    1.242078    1.256809    1.253878
   23.000000    1.187104    1.240090    1.235555
   23.500000    1.118610    1.101721    1.144925
   24.000000    1.104754    1.137018    1.146536
```

Every transition under 30 eV was moved up by the 0.900 eV that brings the gap to HSE06's, with its dipole kept, and ε₁ was found again. That takes the mean static permittivity from 6.46 to 5.63, with principal values from 5.41 to 5.79.

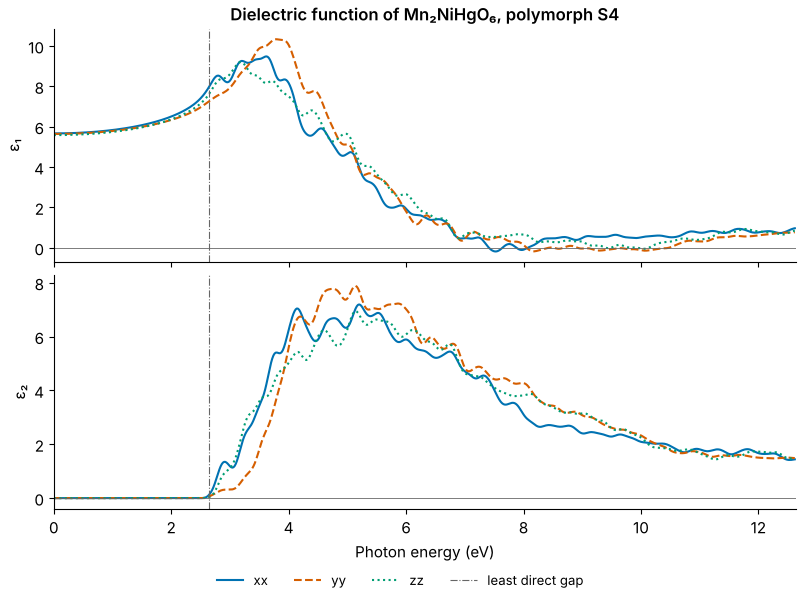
The real (top) and imaginary (bottom) diagonal parts of the dielectric tensor from independent transitions in r²SCAN+rVV10+U, moved up by 0.90 eV to HSE06's gap, smoothed by 0.05 eV.

The table gives the tensor that results, in the axes above, each value as a mean over 0.02 eV. The complex index is n + ik = √ε, the absorption coefficient is α = 4πk/λ, and the reflectance face on is |(√ε − 1)/(√ε + 1)|². In the table n, k and α are those of the mean of the tensor's diagonal, and R is the mean over its three principal polarisations.

| Energy (eV) | ε₁ xx | ε₁ yy | ε₁ zz | ε₁ xy | ε₁ xz | ε₁ yz | ε₂ xx | ε₂ yy | ε₂ zz | ε₂ xy | ε₂ xz | ε₂ yz | n | k | α (1/µm) | R (%) |
| --- | --- | --- | --- | --- | --- | --- | --- | --- | --- | --- | --- | --- | --- | --- | --- | --- |
| 0.0 | 5.67 | 5.64 | 5.58 | 0.03 | -0.08 | 0.17 | 0.00 | 0.00 | 0.00 | 0.00 | 0.00 | 0.00 | 2.373 | 0.000 | 0.00 | 16.6 |
| 0.5 | 5.71 | 5.67 | 5.62 | 0.03 | -0.08 | 0.18 | 0.00 | 0.00 | 0.00 | 0.00 | 0.00 | 0.00 | 2.380 | 0.000 | 0.00 | 16.7 |
| 1.0 | 5.83 | 5.79 | 5.74 | 0.04 | -0.08 | 0.19 | 0.00 | 0.00 | 0.00 | 0.00 | 0.00 | 0.00 | 2.405 | 0.000 | 0.00 | 17.0 |
| 1.5 | 6.07 | 5.99 | 5.97 | 0.05 | -0.08 | 0.20 | 0.00 | 0.00 | 0.00 | 0.00 | 0.00 | 0.00 | 2.451 | 0.000 | 0.00 | 17.7 |
| 1.7 | 6.22 | 6.11 | 6.10 | 0.06 | -0.09 | 0.21 | 0.00 | 0.00 | 0.00 | 0.00 | 0.00 | 0.00 | 2.478 | 0.000 | 0.00 | 18.0 |
| 1.8 | 6.30 | 6.17 | 6.17 | 0.06 | -0.09 | 0.22 | 0.00 | 0.00 | 0.00 | 0.00 | 0.00 | 0.00 | 2.493 | 0.000 | 0.00 | 18.3 |
| 1.9 | 6.39 | 6.25 | 6.26 | 0.07 | -0.09 | 0.23 | 0.00 | 0.00 | 0.00 | 0.00 | 0.00 | 0.00 | 2.510 | 0.000 | 0.00 | 18.5 |
| 2.0 | 6.50 | 6.33 | 6.36 | 0.08 | -0.09 | 0.24 | 0.00 | 0.00 | 0.00 | 0.00 | 0.00 | 0.00 | 2.529 | 0.000 | 0.00 | 18.8 |
| 2.1 | 6.62 | 6.43 | 6.47 | 0.09 | -0.09 | 0.25 | 0.00 | 0.00 | 0.00 | 0.00 | 0.00 | 0.00 | 2.551 | 0.000 | 0.00 | 19.1 |
| 2.2 | 6.76 | 6.53 | 6.60 | 0.10 | -0.09 | 0.26 | 0.00 | 0.00 | 0.00 | 0.00 | 0.00 | 0.00 | 2.575 | 0.000 | 0.00 | 19.4 |
| 2.3 | 6.93 | 6.65 | 6.75 | 0.12 | -0.10 | 0.27 | 0.00 | 0.00 | 0.00 | 0.00 | 0.00 | 0.00 | 2.603 | 0.000 | 0.00 | 19.8 |
| 2.4 | 7.13 | 6.79 | 6.92 | 0.15 | -0.10 | 0.29 | 0.00 | 0.00 | 0.00 | 0.00 | 0.00 | 0.00 | 2.636 | 0.000 | 0.00 | 20.2 |
| 2.5 | 7.39 | 6.96 | 7.14 | 0.20 | -0.10 | 0.31 | 0.00 | 0.00 | 0.00 | 0.00 | 0.00 | 0.00 | 2.676 | 0.000 | 0.00 | 20.8 |
| 2.6 | 7.75 | 7.16 | 7.43 | 0.27 | -0.09 | 0.35 | 0.00 | 0.00 | 0.00 | 0.00 | 0.00 | 0.00 | 2.729 | 0.000 | 0.00 | 21.5 |
| 2.7 | 8.26 | 7.37 | 7.87 | 0.35 | -0.08 | 0.41 | 0.25 | 0.11 | 0.07 | 0.14 | 0.04 | 0.03 | 2.799 | 0.026 | 0.71 | 22.4 |
| 2.8 | 8.64 | 7.57 | 8.36 | 0.35 | -0.19 | 0.44 | 0.97 | 0.25 | 0.51 | 0.37 | 0.11 | 0.15 | 2.863 | 0.100 | 2.84 | 23.3 |
| 2.9 | 8.25 | 7.69 | 8.37 | 0.11 | -0.33 | 0.29 | 1.44 | 0.32 | 0.96 | 0.49 | -0.09 | 0.19 | 2.851 | 0.159 | 4.69 | 23.3 |
| 3.0 | 8.16 | 7.91 | 8.57 | -0.05 | -0.10 | 0.29 | 1.15 | 0.31 | 1.07 | 0.33 | -0.29 | 0.08 | 2.870 | 0.147 | 4.47 | 23.5 |
| 3.1 | 8.94 | 8.30 | 9.04 | 0.09 | 0.12 | 0.32 | 1.15 | 0.35 | 1.47 | 0.23 | -0.11 | 0.09 | 2.964 | 0.167 | 5.24 | 24.7 |
| 3.2 | 9.35 | 8.73 | 9.29 | 0.20 | 0.07 | 0.31 | 2.06 | 0.63 | 2.34 | 0.45 | 0.11 | 0.04 | 3.033 | 0.277 | 8.97 | 25.8 |
| 3.3 | 9.10 | 8.98 | 8.83 | 0.00 | -0.18 | 0.39 | 2.56 | 0.91 | 3.11 | 0.67 | 0.09 | -0.04 | 3.017 | 0.363 | 12.16 | 26.0 |
| 3.4 | 9.31 | 9.44 | 8.52 | -0.26 | 0.00 | 0.57 | 2.82 | 1.11 | 3.16 | 0.66 | -0.10 | -0.04 | 3.040 | 0.389 | 13.42 | 26.4 |
| 3.5 | 9.32 | 9.95 | 8.51 | -0.42 | 0.08 | 0.62 | 3.47 | 1.82 | 3.66 | 0.55 | 0.29 | 0.04 | 3.081 | 0.484 | 17.17 | 27.2 |
| 3.6 | 9.53 | 9.93 | 8.06 | -0.44 | -0.32 | 0.85 | 3.93 | 2.45 | 3.75 | 0.53 | 0.31 | 0.03 | 3.078 | 0.549 | 20.03 | 27.4 |
| 3.7 | 9.31 | 10.23 | 8.33 | -0.90 | -0.51 | 1.06 | 5.14 | 2.89 | 3.91 | 0.60 | 0.11 | 0.36 | 3.115 | 0.639 | 23.96 | 28.2 |
| 3.8 | 8.27 | 10.35 | 8.09 | -1.12 | -0.44 | 0.99 | 5.48 | 3.82 | 4.64 | -0.13 | -0.29 | 0.68 | 3.078 | 0.755 | 29.06 | 28.4 |
| 3.9 | 8.37 | 10.31 | 7.67 | -0.73 | -0.08 | 0.95 | 5.34 | 4.50 | 4.76 | -0.49 | -0.26 | 0.90 | 3.068 | 0.793 | 31.34 | 28.4 |
| 4.0 | 8.24 | 10.14 | 7.51 | -0.27 | -0.09 | 0.72 | 6.27 | 5.64 | 5.02 | -0.60 | -0.05 | 1.36 | 3.077 | 0.917 | 37.16 | 29.4 |
| 4.1 | 7.41 | 9.30 | 7.23 | 0.07 | -0.16 | 0.16 | 7.05 | 6.51 | 5.38 | -0.18 | -0.15 | 1.38 | 3.013 | 1.047 | 43.52 | 29.9 |
| 4.2 | 6.08 | 8.27 | 6.54 | -0.31 | 0.09 | -0.11 | 6.98 | 6.83 | 5.43 | 0.19 | 0.00 | 1.13 | 2.866 | 1.119 | 47.62 | 29.3 |
| 4.3 | 5.61 | 7.62 | 6.60 | -0.69 | -0.20 | -0.14 | 6.36 | 6.52 | 5.01 | -0.18 | 0.34 | 0.97 | 2.785 | 1.070 | 46.65 | 28.1 |
| 4.4 | 5.51 | 7.76 | 6.90 | -0.38 | -0.61 | -0.16 | 5.88 | 6.40 | 5.47 | -0.63 | 0.09 | 0.91 | 2.800 | 1.056 | 47.11 | 28.1 |
| 4.5 | 5.88 | 7.74 | 6.52 | 0.03 | -0.54 | -0.27 | 5.80 | 7.14 | 6.02 | -0.34 | -0.24 | 0.90 | 2.822 | 1.119 | 51.06 | 28.8 |
| 4.6 | 5.93 | 6.98 | 5.89 | -0.28 | -0.44 | -0.36 | 6.40 | 7.69 | 6.31 | -0.16 | -0.39 | 0.74 | 2.785 | 1.221 | 56.93 | 29.5 |
| 4.7 | 5.33 | 6.26 | 5.30 | -0.34 | -0.27 | -0.22 | 6.66 | 7.76 | 6.04 | -0.43 | -0.48 | 0.58 | 2.690 | 1.267 | 60.37 | 29.2 |
| 4.8 | 4.92 | 5.66 | 5.25 | -0.15 | -0.10 | -0.06 | 6.73 | 7.79 | 5.63 | -0.68 | -0.47 | 0.78 | 2.628 | 1.278 | 62.16 | 28.8 |
| 4.9 | 4.48 | 5.06 | 5.61 | 0.27 | 0.02 | -0.21 | 6.44 | 7.49 | 5.71 | -0.55 | -0.37 | 0.97 | 2.581 | 1.268 | 62.99 | 28.5 |
| 5.0 | 4.67 | 5.19 | 5.70 | 0.19 | 0.01 | -0.50 | 6.25 | 7.29 | 6.22 | -0.23 | -0.22 | 1.11 | 2.605 | 1.265 | 64.09 | 28.7 |
| 5.1 | 4.79 | 4.84 | 5.16 | 0.04 | -0.12 | -0.87 | 6.81 | 7.93 | 7.00 | -0.31 | -0.20 | 0.83 | 2.617 | 1.385 | 71.58 | 30.3 |
| 5.2 | 3.95 | 3.76 | 4.19 | 0.18 | -0.17 | -0.76 | 7.32 | 7.78 | 6.85 | -0.43 | -0.35 | 0.59 | 2.479 | 1.476 | 77.78 | 30.7 |
| 5.3 | 3.31 | 3.57 | 4.02 | 0.33 | -0.01 | -0.76 | 6.88 | 6.99 | 6.38 | -0.32 | -0.47 | 0.61 | 2.376 | 1.420 | 76.27 | 29.3 |
| 5.4 | 3.25 | 3.75 | 4.06 | 0.42 | 0.20 | -1.00 | 6.72 | 7.04 | 6.53 | -0.22 | -0.43 | 0.65 | 2.387 | 1.417 | 77.56 | 29.4 |
| 5.5 | 2.98 | 3.45 | 3.64 | 0.42 | 0.26 | -1.23 | 6.90 | 7.02 | 6.66 | 0.00 | -0.19 | 0.21 | 2.344 | 1.463 | 81.58 | 30.0 |
| 5.6 | 2.27 | 3.41 | 3.33 | 0.26 | 0.19 | -0.98 | 6.79 | 7.05 | 6.55 | 0.08 | -0.09 | -0.08 | 2.284 | 1.488 | 84.48 | 30.0 |
| 5.7 | 1.99 | 3.06 | 3.02 | 0.20 | 0.03 | -0.87 | 6.23 | 7.21 | 6.58 | 0.05 | -0.05 | -0.12 | 2.223 | 1.501 | 86.71 | 29.9 |
| 5.8 | 1.97 | 2.75 | 2.58 | 0.16 | 0.05 | -0.84 | 5.88 | 7.19 | 6.33 | 0.03 | -0.18 | -0.25 | 2.161 | 1.496 | 87.93 | 29.4 |
| 5.9 | 2.15 | 2.28 | 2.57 | 0.23 | 0.11 | -0.68 | 5.75 | 7.26 | 5.96 | 0.00 | -0.12 | -0.41 | 2.130 | 1.484 | 88.76 | 29.0 |
| 6.0 | 1.95 | 1.80 | 2.72 | 0.25 | 0.07 | -0.53 | 5.96 | 7.02 | 6.05 | 0.15 | -0.04 | -0.48 | 2.104 | 1.507 | 91.66 | 29.3 |
| 6.1 | 1.62 | 1.32 | 2.39 | 0.18 | 0.00 | -0.29 | 5.70 | 6.73 | 6.29 | 0.20 | -0.14 | -0.50 | 2.033 | 1.534 | 94.87 | 29.6 |
| 6.2 | 1.64 | 1.07 | 1.98 | 0.08 | 0.17 | -0.13 | 5.50 | 5.99 | 6.18 | 0.29 | -0.10 | -0.50 | 1.956 | 1.505 | 94.58 | 28.9 |
| 6.3 | 1.55 | 1.60 | 1.73 | -0.13 | 0.08 | 0.23 | 5.49 | 5.64 | 5.89 | 0.21 | 0.10 | -0.31 | 1.940 | 1.462 | 93.34 | 28.0 |
| 6.4 | 1.36 | 1.57 | 1.70 | -0.05 | -0.15 | 0.18 | 5.34 | 6.04 | 5.82 | 0.02 | 0.07 | 0.15 | 1.934 | 1.482 | 96.15 | 28.4 |
| 6.5 | 1.41 | 1.14 | 1.39 | -0.03 | -0.16 | -0.12 | 5.17 | 5.87 | 5.65 | 0.17 | -0.13 | 0.25 | 1.875 | 1.484 | 97.76 | 28.3 |
| 6.6 | 1.41 | 1.12 | 1.47 | -0.22 | -0.08 | -0.25 | 5.27 | 5.54 | 5.44 | 0.05 | -0.14 | 0.21 | 1.859 | 1.457 | 97.48 | 27.8 |
| 6.7 | 1.24 | 1.26 | 1.39 | -0.16 | -0.11 | -0.35 | 5.43 | 5.57 | 5.72 | -0.19 | -0.12 | 0.14 | 1.873 | 1.487 | 101.00 | 28.5 |
| 6.8 | 0.73 | 0.94 | 0.70 | 0.16 | -0.18 | -0.39 | 5.44 | 5.80 | 5.67 | -0.25 | -0.25 | 0.03 | 1.800 | 1.566 | 107.96 | 30.1 |
| 6.9 | 0.41 | 0.33 | 0.39 | 0.29 | -0.06 | -0.27 | 4.97 | 5.48 | 4.98 | 0.04 | -0.40 | -0.04 | 1.664 | 1.546 | 108.11 | 29.9 |
| 7.0 | 0.51 | 0.40 | 0.67 | 0.15 | 0.17 | -0.25 | 4.69 | 4.75 | 4.59 | 0.24 | -0.43 | 0.05 | 1.617 | 1.446 | 102.57 | 27.6 |
| 7.1 | 0.42 | 0.81 | 0.75 | -0.03 | 0.38 | -0.29 | 4.57 | 4.70 | 4.58 | 0.17 | -0.23 | 0.13 | 1.632 | 1.414 | 101.78 | 27.0 |
| 7.2 | 0.53 | 0.78 | 0.76 | 0.07 | 0.31 | -0.43 | 4.39 | 4.89 | 4.52 | 0.16 | 0.08 | 0.13 | 1.634 | 1.407 | 102.70 | 26.9 |
| 7.3 | 0.44 | 0.51 | 0.60 | -0.10 | 0.04 | -0.52 | 4.59 | 4.86 | 4.49 | 0.36 | 0.13 | 0.05 | 1.611 | 1.443 | 106.75 | 27.7 |
| 7.4 | 0.00 | 0.38 | 0.53 | -0.37 | -0.03 | -0.56 | 4.46 | 4.58 | 4.25 | 0.18 | 0.02 | -0.08 | 1.540 | 1.437 | 107.81 | 27.9 |
| 7.5 | -0.21 | 0.48 | 0.53 | -0.32 | -0.06 | -0.50 | 4.03 | 4.39 | 4.11 | -0.06 | 0.00 | -0.17 | 1.492 | 1.400 | 106.43 | 27.4 |
| 7.6 | -0.13 | 0.56 | 0.56 | -0.21 | -0.13 | -0.49 | 3.57 | 4.43 | 3.96 | -0.16 | -0.03 | -0.17 | 1.472 | 1.354 | 104.29 | 26.4 |
| 7.7 | 0.17 | 0.39 | 0.59 | -0.06 | -0.19 | -0.55 | 3.44 | 4.47 | 3.90 | -0.16 | -0.17 | -0.27 | 1.472 | 1.336 | 104.30 | 25.8 |
| 7.8 | 0.19 | 0.28 | 0.62 | -0.04 | -0.08 | -0.45 | 3.56 | 4.28 | 3.77 | -0.03 | -0.29 | -0.42 | 1.458 | 1.328 | 104.95 | 25.5 |
| 7.9 | -0.07 | 0.32 | 0.68 | -0.15 | 0.07 | -0.32 | 3.48 | 4.24 | 3.80 | -0.05 | -0.28 | -0.38 | 1.443 | 1.331 | 106.54 | 25.6 |
| 8.0 | -0.13 | 0.16 | 0.66 | -0.13 | 0.09 | -0.38 | 3.08 | 4.31 | 3.80 | -0.14 | -0.13 | -0.35 | 1.407 | 1.324 | 107.33 | 25.7 |
| 8.1 | 0.06 | -0.15 | 0.58 | -0.08 | -0.03 | -0.39 | 2.88 | 4.12 | 3.89 | -0.19 | -0.12 | -0.48 | 1.377 | 1.317 | 108.11 | 25.6 |
| 8.2 | 0.15 | -0.19 | 0.31 | 0.05 | -0.05 | -0.28 | 2.70 | 3.75 | 3.81 | -0.19 | -0.22 | -0.58 | 1.325 | 1.291 | 107.32 | 25.1 |
| 8.3 | 0.40 | -0.09 | 0.27 | 0.05 | 0.00 | -0.13 | 2.63 | 3.58 | 3.53 | -0.06 | -0.28 | -0.61 | 1.312 | 1.237 | 104.02 | 23.5 |
| 8.4 | 0.47 | -0.02 | 0.33 | -0.02 | 0.04 | -0.01 | 2.73 | 3.44 | 3.46 | -0.07 | -0.32 | -0.54 | 1.319 | 1.216 | 103.53 | 22.8 |
| 8.5 | 0.45 | 0.03 | 0.28 | -0.01 | 0.15 | 0.04 | 2.70 | 3.45 | 3.39 | -0.11 | -0.35 | -0.50 | 1.312 | 1.212 | 104.38 | 22.7 |
| 8.6 | 0.49 | -0.08 | 0.26 | 0.04 | 0.21 | 0.09 | 2.64 | 3.32 | 3.24 | -0.10 | -0.27 | -0.45 | 1.284 | 1.195 | 104.16 | 22.5 |
| 8.7 | 0.55 | 0.03 | 0.36 | -0.03 | 0.21 | 0.14 | 2.67 | 3.16 | 3.15 | -0.04 | -0.26 | -0.42 | 1.289 | 1.160 | 102.31 | 21.5 |
| 8.8 | 0.46 | 0.12 | 0.35 | -0.05 | 0.30 | 0.20 | 2.70 | 3.18 | 3.22 | -0.17 | -0.27 | -0.30 | 1.296 | 1.171 | 104.41 | 21.8 |
| 8.9 | 0.36 | 0.02 | 0.31 | 0.08 | 0.38 | 0.11 | 2.55 | 3.23 | 3.11 | -0.17 | -0.14 | -0.24 | 1.264 | 1.171 | 105.63 | 22.1 |
| 9.0 | 0.49 | -0.06 | 0.32 | 0.07 | 0.32 | 0.10 | 2.37 | 3.06 | 3.17 | -0.12 | -0.03 | -0.26 | 1.250 | 1.146 | 104.55 | 21.5 |
| 9.1 | 0.60 | 0.00 | 0.14 | 0.11 | 0.24 | 0.10 | 2.44 | 3.02 | 3.12 | -0.13 | 0.02 | -0.25 | 1.249 | 1.145 | 105.63 | 21.5 |
| 9.2 | 0.54 | -0.11 | 0.09 | 0.11 | 0.19 | 0.10 | 2.45 | 2.98 | 2.93 | -0.07 | -0.03 | -0.24 | 1.218 | 1.145 | 106.72 | 21.8 |
| 9.3 | 0.54 | -0.15 | 0.14 | 0.13 | 0.19 | 0.11 | 2.39 | 2.81 | 2.89 | -0.09 | -0.02 | -0.26 | 1.200 | 1.124 | 105.93 | 21.4 |
| 9.4 | 0.53 | -0.11 | -0.02 | 0.15 | 0.17 | 0.13 | 2.34 | 2.69 | 2.83 | -0.02 | -0.08 | -0.21 | 1.173 | 1.116 | 106.34 | 21.4 |
| 9.5 | 0.61 | -0.07 | -0.01 | 0.09 | 0.27 | 0.08 | 2.26 | 2.62 | 2.56 | 0.01 | -0.10 | -0.25 | 1.154 | 1.074 | 103.39 | 20.5 |
| 9.6 | 0.65 | -0.04 | 0.16 | 0.11 | 0.33 | 0.17 | 2.37 | 2.54 | 2.51 | -0.05 | 0.00 | -0.28 | 1.172 | 1.055 | 102.66 | 19.9 |
| 9.7 | 0.53 | -0.02 | 0.10 | 0.16 | 0.26 | 0.22 | 2.35 | 2.56 | 2.60 | 0.05 | 0.08 | -0.21 | 1.165 | 1.074 | 105.60 | 20.5 |
| 9.8 | 0.51 | -0.09 | -0.01 | 0.04 | 0.25 | 0.19 | 2.26 | 2.46 | 2.44 | 0.11 | 0.06 | -0.16 | 1.124 | 1.062 | 105.48 | 20.5 |
| 9.9 | 0.47 | -0.06 | 0.03 | -0.04 | 0.29 | 0.20 | 2.20 | 2.41 | 2.36 | 0.01 | 0.13 | -0.20 | 1.112 | 1.043 | 104.69 | 20.1 |
| 10.0 | 0.52 | -0.13 | -0.04 | 0.02 | 0.21 | 0.29 | 2.07 | 2.34 | 2.27 | -0.04 | 0.22 | -0.15 | 1.082 | 1.028 | 104.23 | 20.0 |
| 10.1 | 0.56 | -0.15 | -0.06 | 0.01 | 0.09 | 0.24 | 2.07 | 2.18 | 2.04 | -0.03 | 0.21 | -0.05 | 1.054 | 0.996 | 101.98 | 19.5 |
| 10.2 | 0.58 | -0.10 | 0.11 | 0.03 | 0.07 | 0.25 | 2.02 | 2.07 | 1.88 | -0.07 | 0.13 | -0.07 | 1.048 | 0.949 | 98.14 | 18.1 |
| 10.3 | 0.61 | -0.05 | 0.23 | 0.06 | 0.12 | 0.24 | 2.02 | 1.98 | 1.87 | -0.06 | 0.14 | 0.04 | 1.057 | 0.925 | 96.53 | 17.4 |
| 10.4 | 0.57 | -0.02 | 0.28 | 0.06 | 0.08 | 0.13 | 2.03 | 1.92 | 1.86 | -0.08 | 0.21 | 0.07 | 1.057 | 0.916 | 96.59 | 17.0 |
| 10.5 | 0.51 | 0.00 | 0.29 | 0.15 | -0.02 | 0.06 | 1.94 | 1.76 | 1.82 | -0.07 | 0.19 | 0.02 | 1.031 | 0.892 | 94.93 | 16.4 |
| 10.6 | 0.53 | 0.16 | 0.38 | 0.13 | -0.03 | 0.09 | 1.81 | 1.69 | 1.74 | 0.03 | 0.13 | -0.05 | 1.034 | 0.845 | 90.76 | 14.9 |
| 10.7 | 0.63 | 0.26 | 0.47 | 0.05 | -0.04 | 0.14 | 1.70 | 1.66 | 1.77 | 0.00 | 0.11 | -0.03 | 1.053 | 0.812 | 88.02 | 13.7 |
| 10.8 | 0.79 | 0.37 | 0.45 | 0.11 | -0.06 | 0.13 | 1.71 | 1.71 | 1.82 | -0.04 | 0.09 | 0.02 | 1.088 | 0.803 | 87.90 | 13.3 |
| 10.9 | 0.82 | 0.33 | 0.38 | 0.12 | -0.05 | 0.09 | 1.83 | 1.76 | 1.77 | 0.01 | 0.03 | 0.04 | 1.088 | 0.822 | 90.76 | 13.9 |
| 11.0 | 0.73 | 0.31 | 0.40 | 0.11 | -0.01 | 0.05 | 1.82 | 1.70 | 1.65 | 0.01 | 0.04 | 0.04 | 1.066 | 0.809 | 90.23 | 13.6 |
| 11.1 | 0.76 | 0.30 | 0.44 | 0.12 | -0.02 | 0.04 | 1.73 | 1.64 | 1.58 | 0.02 | 0.06 | -0.01 | 1.055 | 0.782 | 87.99 | 13.0 |
| 11.2 | 0.85 | 0.40 | 0.52 | 0.11 | -0.04 | 0.05 | 1.76 | 1.51 | 1.46 | 0.03 | 0.06 | 0.05 | 1.066 | 0.740 | 84.03 | 11.7 |
| 11.3 | 0.80 | 0.52 | 0.71 | 0.14 | -0.08 | -0.06 | 1.83 | 1.57 | 1.42 | 0.00 | 0.05 | 0.03 | 1.100 | 0.729 | 83.55 | 11.1 |
| 11.4 | 0.72 | 0.51 | 0.81 | 0.19 | -0.12 | -0.08 | 1.76 | 1.60 | 1.56 | 0.06 | -0.02 | -0.06 | 1.109 | 0.741 | 85.60 | 11.5 |
| 11.5 | 0.77 | 0.54 | 0.75 | 0.16 | -0.05 | -0.04 | 1.62 | 1.55 | 1.61 | 0.10 | -0.12 | -0.14 | 1.100 | 0.724 | 84.39 | 11.0 |
| 11.6 | 0.93 | 0.60 | 0.78 | 0.16 | 0.06 | 0.01 | 1.64 | 1.59 | 1.53 | 0.12 | -0.07 | -0.15 | 1.125 | 0.704 | 82.80 | 10.3 |
| 11.7 | 0.94 | 0.57 | 0.90 | 0.17 | 0.05 | 0.05 | 1.76 | 1.61 | 1.55 | 0.18 | 0.01 | -0.18 | 1.147 | 0.716 | 84.91 | 10.5 |
| 11.8 | 0.86 | 0.55 | 0.95 | 0.10 | 0.00 | 0.12 | 1.84 | 1.57 | 1.68 | 0.27 | 0.02 | -0.15 | 1.153 | 0.735 | 87.93 | 11.0 |
| 11.9 | 0.74 | 0.58 | 0.84 | -0.03 | -0.02 | 0.13 | 1.77 | 1.53 | 1.75 | 0.24 | 0.02 | -0.12 | 1.129 | 0.745 | 89.83 | 11.2 |
| 12.0 | 0.76 | 0.61 | 0.82 | -0.03 | -0.07 | 0.14 | 1.66 | 1.50 | 1.73 | 0.18 | 0.00 | -0.10 | 1.120 | 0.727 | 88.38 | 10.8 |
| 12.1 | 0.81 | 0.65 | 0.76 | -0.06 | -0.08 | 0.14 | 1.64 | 1.50 | 1.72 | 0.19 | -0.08 | -0.09 | 1.123 | 0.719 | 88.22 | 10.6 |
| 12.2 | 0.83 | 0.66 | 0.78 | -0.08 | -0.02 | 0.16 | 1.65 | 1.48 | 1.67 | 0.16 | -0.14 | -0.11 | 1.124 | 0.712 | 87.99 | 10.4 |
| 12.3 | 0.76 | 0.72 | 0.74 | -0.15 | 0.08 | 0.21 | 1.67 | 1.48 | 1.73 | 0.13 | -0.14 | -0.04 | 1.123 | 0.723 | 90.11 | 10.8 |
| 12.4 | 0.72 | 0.74 | 0.62 | -0.14 | 0.11 | 0.15 | 1.51 | 1.49 | 1.61 | 0.01 | -0.07 | 0.04 | 1.091 | 0.705 | 88.59 | 10.6 |
| 12.5 | 0.84 | 0.74 | 0.72 | -0.05 | 0.12 | 0.05 | 1.41 | 1.52 | 1.45 | -0.01 | -0.03 | 0.00 | 1.099 | 0.664 | 84.11 | 9.4 |
| 12.6 | 0.97 | 0.76 | 0.85 | 0.01 | 0.10 | 0.09 | 1.44 | 1.48 | 1.49 | 0.01 | 0.02 | -0.11 | 1.133 | 0.649 | 82.85 | 8.9 |
| 13.0 | 1.09 | 0.65 | 0.97 | -0.12 | 0.04 | 0.11 | 1.53 | 1.48 | 1.51 | -0.06 | 0.05 | -0.01 | 1.153 | 0.654 | 86.22 | 9.2 |
| 13.5 | 0.98 | 0.85 | 0.96 | 0.01 | 0.09 | 0.16 | 1.60 | 1.51 | 1.53 | 0.09 | -0.02 | 0.07 | 1.170 | 0.662 | 90.55 | 9.2 |
| 14.0 | 0.86 | 0.74 | 0.92 | -0.07 | -0.01 | 0.05 | 1.39 | 1.34 | 1.60 | 0.00 | 0.04 | 0.06 | 1.120 | 0.645 | 91.49 | 8.8 |
| 14.5 | 1.08 | 0.96 | 0.99 | -0.01 | 0.01 | 0.12 | 1.46 | 1.28 | 1.53 | 0.00 | -0.02 | 0.01 | 1.174 | 0.607 | 89.21 | 7.8 |
| 15.0 | 1.09 | 0.99 | 1.02 | 0.01 | 0.10 | 0.10 | 1.47 | 1.27 | 1.49 | 0.05 | 0.03 | 0.08 | 1.180 | 0.598 | 90.86 | 7.7 |
| 15.5 | 1.24 | 1.11 | 0.99 | -0.09 | 0.00 | 0.05 | 1.44 | 1.39 | 1.55 | 0.02 | 0.02 | 0.03 | 1.215 | 0.601 | 94.37 | 7.8 |
| 16.0 | 1.15 | 1.09 | 1.01 | -0.01 | 0.05 | 0.06 | 1.59 | 1.43 | 1.40 | -0.01 | -0.02 | 0.13 | 1.206 | 0.610 | 98.92 | 7.9 |
| 16.5 | 1.14 | 1.08 | 1.02 | -0.07 | 0.03 | 0.02 | 1.71 | 1.58 | 1.54 | -0.02 | 0.05 | 0.01 | 1.228 | 0.656 | 109.70 | 9.0 |
| 17.0 | 1.11 | 1.06 | 1.13 | -0.05 | 0.02 | 0.12 | 1.74 | 1.64 | 1.59 | -0.05 | 0.03 | 0.07 | 1.243 | 0.667 | 114.93 | 9.2 |
| 17.5 | 1.02 | 0.84 | 0.92 | -0.02 | -0.01 | 0.06 | 1.77 | 1.68 | 1.75 | -0.08 | -0.04 | 0.16 | 1.203 | 0.720 | 127.76 | 10.4 |
| 18.0 | 0.92 | 0.81 | 0.79 | 0.02 | 0.05 | 0.00 | 1.90 | 1.62 | 1.79 | -0.09 | -0.04 | 0.16 | 1.183 | 0.748 | 136.44 | 11.1 |
| 18.5 | 0.80 | 0.81 | 0.73 | 0.02 | -0.02 | 0.00 | 1.97 | 1.58 | 1.67 | 0.04 | 0.09 | 0.18 | 1.159 | 0.750 | 140.71 | 11.2 |
| 19.0 | 0.52 | 0.69 | 0.66 | 0.01 | -0.04 | -0.07 | 1.88 | 1.74 | 1.70 | 0.05 | 0.07 | 0.17 | 1.119 | 0.793 | 152.64 | 12.5 |
| 19.5 | 0.51 | 0.57 | 0.49 | 0.00 | 0.07 | -0.17 | 1.78 | 1.65 | 1.66 | 0.00 | 0.03 | 0.12 | 1.072 | 0.791 | 156.39 | 12.9 |
| 20.0 | 0.37 | 0.46 | 0.47 | 0.00 | 0.00 | -0.17 | 1.74 | 1.62 | 1.44 | -0.02 | 0.01 | 0.05 | 1.023 | 0.781 | 158.30 | 13.0 |
| 20.5 | 0.33 | 0.44 | 0.47 | 0.04 | 0.08 | -0.10 | 1.49 | 1.52 | 1.44 | 0.01 | -0.03 | 0.03 | 0.989 | 0.752 | 156.17 | 12.6 |
| 21.0 | 0.36 | 0.46 | 0.41 | 0.01 | 0.00 | -0.09 | 1.46 | 1.43 | 1.43 | 0.02 | 0.04 | 0.04 | 0.977 | 0.738 | 157.01 | 12.3 |
| 21.5 | 0.32 | 0.35 | 0.43 | 0.01 | 0.04 | -0.07 | 1.52 | 1.40 | 1.36 | 0.03 | 0.06 | -0.03 | 0.959 | 0.745 | 162.29 | 12.7 |
| 22.0 | 0.29 | 0.29 | 0.34 | -0.03 | 0.02 | -0.05 | 1.39 | 1.43 | 1.34 | 0.00 | 0.03 | -0.01 | 0.930 | 0.746 | 166.30 | 13.1 |
| 22.5 | 0.33 | 0.26 | 0.38 | -0.03 | 0.01 | -0.01 | 1.50 | 1.36 | 1.39 | 0.01 | 0.02 | 0.06 | 0.943 | 0.750 | 171.02 | 13.0 |
| 23.0 | 0.09 | 0.17 | 0.17 | -0.03 | 0.01 | -0.06 | 1.32 | 1.39 | 1.33 | -0.03 | 0.03 | 0.03 | 0.866 | 0.777 | 181.10 | 15.2 |
| 23.5 | 0.12 | 0.12 | 0.15 | 0.00 | 0.01 | -0.07 | 1.26 | 1.23 | 1.21 | -0.06 | 0.05 | -0.01 | 0.829 | 0.745 | 177.39 | 15.0 |
| 24.0 | 0.06 | 0.06 | 0.12 | 0.01 | -0.01 | -0.11 | 1.15 | 1.17 | 1.24 | 0.00 | 0.01 | -0.03 | 0.796 | 0.743 | 180.75 | 15.8 |
| 24.5 | 0.11 | 0.16 | 0.16 | 0.05 | 0.02 | 0.00 | 1.16 | 1.11 | 1.17 | -0.05 | 0.04 | -0.09 | 0.806 | 0.712 | 176.89 | 14.5 |
| 25.0 | 0.01 | 0.04 | 0.01 | -0.01 | -0.02 | 0.01 | 1.08 | 1.07 | 1.12 | -0.02 | -0.01 | -0.02 | 0.746 | 0.731 | 185.26 | 16.7 |

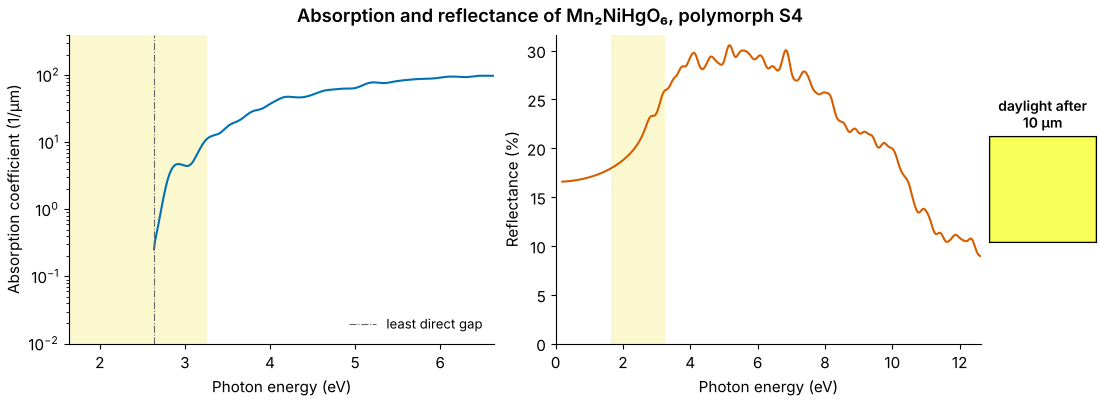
The absorption coefficient of the mean permittivity (left), and the reflectance face on as a mean over polarisations, smoothed by 0.05 eV (middle), moved up by 0.90 eV to HSE06's gap. Yellow marks the visible range. The square is the colour of daylight after 10 µm of the crystal, with no loss to reflection.

Daylight that has passed 10 µm of the crystal has the CIELAB coordinates L* 99, a* -26, b* 79, which is yellow. With no shift it has L* 0, a* 1, b* 0, which is black. Daylight and the eye are the CIE's standards, D65 and the observer of 1931.

These are the most prominent peaks of the mean ε₂ between bands below 13 eV, after smoothing by 0.1 eV. The shares are those of the transitions within 0.25 eV of each, by the shells on which they start and end.

| Energy (eV) | ε₂ | Largest shares |
| --- | --- | --- |
| 5.16 | 7.10 | O p → Mn d 37%, Ni d → Mn d 13% and O p → O p 13% |

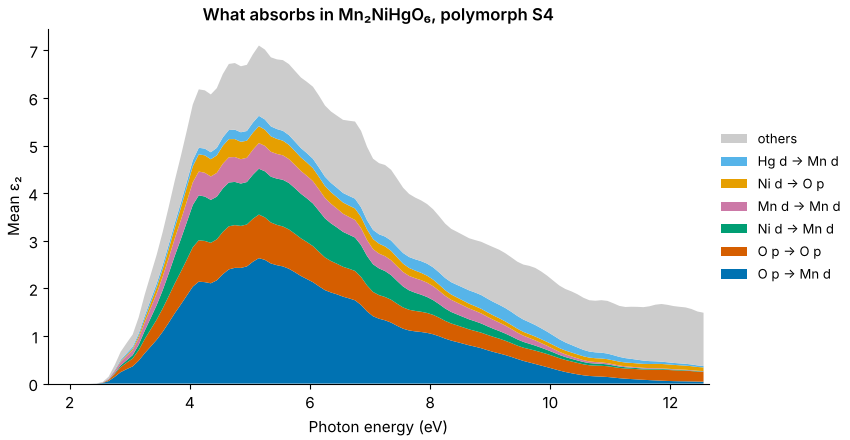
The mean ε₂, moved up by 0.90 eV to HSE06's gap, smoothed by 0.1 eV and split by the shells on which its transitions start and end. The shares are those at the coarser mesh's points, by the states' weights in the atoms' spheres.

#### Energy loss and films

A fast electron loses energy in proportion to −Im(1/ε), which peaks at a plasmon, where ε₁ passes through zero. A peak at which ε₁ stays far from zero comes from transitions between bands, and the main plasmon can lie above the range shown. Local fields, which are left out, move such peaks, and transitions above 30 eV count here only by their static part. The curve is highest near the end of its range, and isn't reliable there, since local fields can damp such a rise strongly and the calculated bands are running out.

A free-standing film of thickness d passes the share |(1 − r²) e^(iδ) / (1 − r² e^(2iδ))|² of the light, with r = (√ε − 1)/(√ε + 1) and δ = 2π √ε d/λ. The table gives it in %, for the mean permittivity.

| Wavelength (nm) | 50 nm | 200 nm | 1000 nm |
| --- | --- | --- | --- |
| 193 | 0.6 | 0.0 | 0.0 |
| 248 | 2.6 | 0.0 | 0.0 |
| 355 | 28.5 | 1.8 | 0.0 |
| 405 | 42.7 | 27.0 | 0.6 |
| 486 | 43.2 | 63.8 | 84.9 |
| 589 | 47.3 | 60.8 | 53.2 |
| 656 | 50.8 | 47.5 | 52.9 |
| 1064 | 69.9 | 92.6 | 50.4 |
| 1550 | 82.5 | 54.1 | 93.2 |
| 2500 | 92.3 | 54.6 | 92.2 |

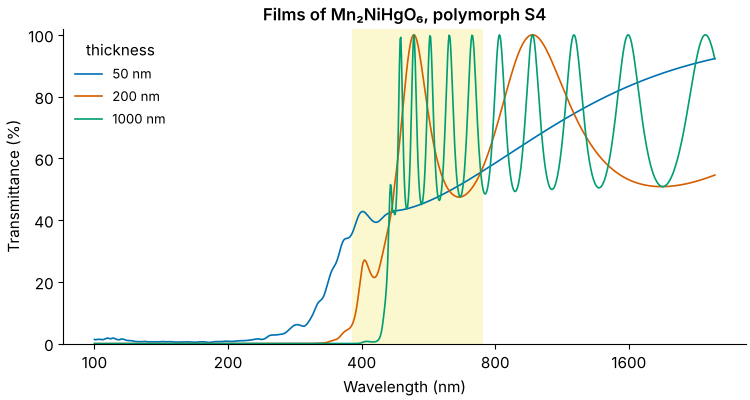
The transmittance of free-standing films of fine grains, with their interference fringes, moved up by 0.90 eV to HSE06's gap. Yellow marks the visible range.

#### Refractive index

Under the gap the principal indices are the roots of the tensor's eigenvalues, and the birefringence is the greatest less the least. The lattice's part, which lowers the index in the infrared, is left out.

| Wavelength (nm) | Least | Middle | Greatest | Mean | Birefringence |
| --- | --- | --- | --- | --- | --- |
| 589 | 2.484 | 2.581 | 2.589 | 2.551 | 0.105 |
| 656 | 2.447 | 2.532 | 2.545 | 2.508 | 0.098 |
| 1064 | 2.367 | 2.433 | 2.453 | 2.418 | 0.086 |
| 1550 | 2.345 | 2.406 | 2.428 | 2.393 | 0.083 |
| 2500 | 2.333 | 2.392 | 2.415 | 2.380 | 0.081 |
| 5000 | 2.328 | 2.386 | 2.409 | 2.374 | 0.081 |

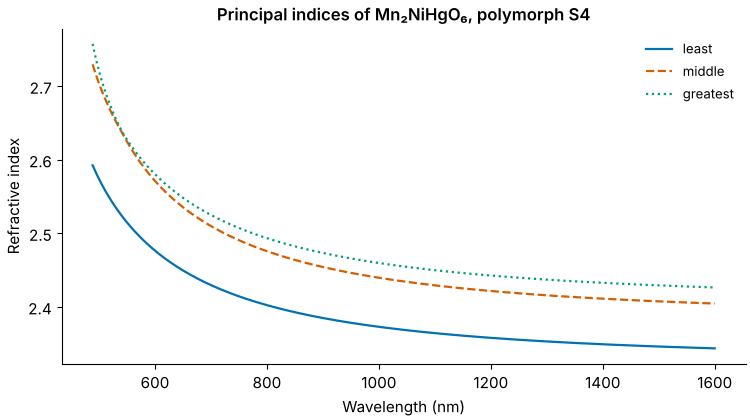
The three principal refractive indices where the crystal doesn't absorb by direct transitions, moved up by 0.90 eV to HSE06's gap. The lattice's part is left out.

Up to 1.98 eV the mean permittivity fits Sellmeier's form n² = 3.0972 + 2.5320 λ²/(λ² − 0.08932), with λ in µm, and misses by 3.5e-04 as a root mean square. From it come the group index, n − λ dn/dλ, and the dispersion of the group velocity, λ³/(2πc²) d²n/dλ². The lattice's part, which turns the dispersion negative in the infrared, is left out.

| Wavelength (nm) | Index | Group index | Dispersion (fs²/mm) |
| --- | --- | --- | --- |
| 656 | 2.508 | 2.842 | 1517 |
| 1064 | 2.418 | 2.515 | 606 |
| 1550 | 2.393 | 2.436 | 365 |
| 2500 | 2.380 | 2.396 | 211 |

#### As a solar absorber

A film of thickness d with a mirror behind it absorbs the share 1 − exp(−2αd) of each energy in the standard spectrum AM1.5G (ASTM G173, 1000 W/m²), which gives its short-circuit current J. Its dark current is taken as the emission of a perfect absorber with its gap of 2.4786 eV, without spin–orbit coupling, at 300 K: J₀ = 2πq (kT)³ (x² + 2x + 2) exp(−x)/(h³c²) = 5.90e-36 mA/cm², with q the electron's charge and x the gap over kT. So a weak edge lowers the current, and isn't allowed to raise the open-circuit voltage, V = kT ln(J/J₀ + 1)/q. The efficiency is the greatest power on the diode's curve, J × V × the fill factor, over the sunlight's. All the sunlight above the gap would give 6.5 mA/cm² and 13.0%, which is Shockley and Queisser's limit. Defects, reflection and transport are left out.

| Thickness (nm) | J (mA/cm²) | Share of the light above the gap (%) | V (V) | Fill factor | Efficiency (%) |
| --- | --- | --- | --- | --- | --- |
| 50 | 1.75 | 27 | 2.112 | 0.935 | 3.5 |
| 100 | 2.52 | 39 | 2.121 | 0.935 | 5.0 |
| 200 | 3.27 | 51 | 2.128 | 0.935 | 6.5 |
| 500 | 3.98 | 62 | 2.133 | 0.935 | 7.9 |
| 1000 | 4.30 | 66 | 2.135 | 0.935 | 8.6 |
| 2000 | 4.51 | 70 | 2.136 | 0.935 | 9.0 |
| 5000 | 4.62 | 71 | 2.137 | 0.935 | 9.2 |

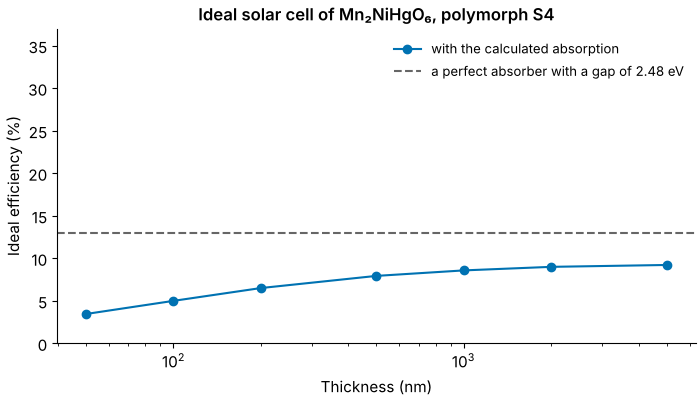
An ideal solar cell's efficiency against the film's thickness, with two passes of the light and a perfect absorber's dark current.

#### Error bars

Each value was found again from the coarser mesh's spectrum, and with the gap raised by its own error bar. Its error bar is the root of the sum of the two changes' squares. That covers the sampling of the Brillouin zone alone. The last column has each value with r²SCAN+rVV10+U's own gap, and so shows how much it hangs on the functional. Neither covers excitons, local fields or the lattice's motion.

|  | Finer mesh | Coarser mesh | Gap raised by its error bar | ± | With no shift |
| --- | --- | --- | --- | --- | --- |
| Mean electronic permittivity after the shift | 5.629 | 5.667 | 5.609 | 0.043 | 6.459 |
| Least principal permittivity | 5.411 | 5.453 | 5.393 | 0.046 | 6.168 |
| Greatest principal permittivity | 5.792 | 5.816 | 5.772 | 0.031 | 6.657 |
| Mean index at 589 nm | 2.5514 | 2.5641 | 2.5437 | 0.0148 | – |
| Birefringence at 589 nm without local fields | 0.1054 | 0.1093 | 0.1043 | 0.0041 | – |
| Energy at which absorption first reaches 1 per µm (eV) | 2.722 | 2.679 | 2.746 | 0.049 | 1.849 |
| Absorption 0.5 eV above the least direct gap (1/µm) | 6.38 | 9.52 | 6.44 | 3.14 | 4.46 |
| Absorption 1 eV above the least direct gap (1/µm) | 21.11 | 20.55 | 21.28 | 0.59 | 15.65 |
| Ideal solar efficiency of a 500 nm film (%) | 7.93 | 8.28 | 7.53 | 0.53 | 21.90 |
| Ideal solar efficiency of a 2 µm film (%) | 9.00 | 9.19 | 8.52 | 0.51 | 24.34 |
| Solar limit of a perfect absorber with the same gap (%) | 12.98 | 12.98 | 12.48 | 0.50 | 30.93 |
| Reflectance at 589 nm (%) | 19.08 | 19.26 | 18.97 | 0.21 | 24.30 |

The error bar of HSE06's gaps is the 0.0257 eV between its two meshes, and covers the mesh alone.

#### Limits

The least gap is 0.16 eV under the least direct one, and absorption between the two, which needs a phonon, a turned spin or both, is left out.

The shift rests on HSE06. Another hybrid can give another gap, which the error bars don't cover.

Local fields differ between the axes, so they can change the birefringence by far more than its error bar here. A self-consistent response to a field includes them, and this spectrum doesn't.

Gaussians at a few k-points give the absorption just above the edge as separate bumps, and what they spill under the least direct gap is cut from ε₂ but kept in ε₁. So the onset and any thin film's efficiency are rough.

Transitions within an open shell (d–d or f–f), which are weak but can set a crystal's colour, aren't described by independent electrons. Nor are the multiplets and the pull of a hole left in such a shell, so an edge that starts on one is rough.



```

mean index at 589 nm: 2.596, not 2.551 (2% more)
local fields are still left out, and the other values, tables and pictures keep the first bands
wall time: 1360 s on 16 CPU cores (AMD EPYC)
```

Further known sources of error: the mesh of k-points or wave vectors; the limited number of empty bands.

## Carrier masses of Mn2NiHgO6 (S4)

The bands are VASP's, in r²SCAN, with a Hubbard U where the polymorph has one.

The values are those of state S4, which stands for the polymorph.

### The bands

The cell, in Å, is the one relaxed in r²SCAN+rVV10, with 30 atoms. Tensors below are in its Cartesian frame, directions in square brackets are the nearest short multiples of its vectors, within 8°, and k-points are fractions of its reciprocal vectors.

```
    4.9561    -0.0149     0.0077
    1.4780     8.1486    -0.0233
    0.7569     1.7515     8.3948
```

The density was found in r²SCAN+U without spin–orbit coupling, in VASP, with plane waves to 500 eV on a 5×4×3 mesh. rVV10, which serves the forces, is left out. U − J is 1.8 eV on Mn d, as fixed by matching HSE06's moment in this compound; 3.2 eV on Ni d, as fixed by matching HSE06's moment in this compound. The moments were started opposed, as in the lowest of the calculated orders, and the cell ended with 16.0 μB. That state is kept at every temperature. That parts the two spins' edges by 83 meV for holes and 843 meV for electrons. Once heat disorders the moments both spins would count alike, which can double a band's effective density of states and add up to (k/e) ln 2 to the size of its Seebeck coefficient.

VASP printed these iterations, with the energy, its change and the residuals:

```
       N       E                     dE             d eps       ncg     rms          rms(c)
DAV:   1     0.959390359878E+04    0.95939E+04   -0.13293E+05 36520   0.327E+03
DAV:   2     0.235961853056E+04   -0.72343E+04   -0.66901E+04 32368   0.145E+03
DAV:   3     0.109863661518E+03   -0.22498E+04   -0.20940E+04 44176   0.892E+02
DAV:   4    -0.395068992356E+03   -0.50493E+03   -0.43353E+03 47336   0.515E+02
DAV:   5    -0.544308993087E+03   -0.14924E+03   -0.12994E+03 47064   0.337E+02
DAV:   6    -0.592789599925E+03   -0.48481E+02   -0.44738E+02 47600   0.211E+02    0.883E+01
DAV:   7    -0.424055078241E+03    0.16873E+03   -0.40334E+02 44344   0.298E+02    0.486E+01
DAV:   8    -0.422915510271E+03    0.11396E+01   -0.10247E+02 44544   0.210E+02    0.361E+01
DAV:   9    -0.425285975220E+03   -0.23705E+01   -0.35650E+01 46824   0.968E+01    0.269E+01
DAV:  10    -0.427143620782E+03   -0.18576E+01   -0.90514E+00 46616   0.481E+01    0.207E+01
DAV:  11    -0.428089177959E+03   -0.94556E+00   -0.72040E+00 45624   0.431E+01    0.890E+00
DAV:  12    -0.428566083851E+03   -0.47691E+00   -0.29695E+00 45912   0.328E+01    0.420E+00
DAV:  13    -0.428547869630E+03    0.18214E-01   -0.52026E-01 47112   0.923E+00    0.199E+00
DAV:  14    -0.428530242661E+03    0.17627E-01   -0.14025E-01 45872   0.887E+00    0.118E+00
DAV:  15    -0.428532001787E+03   -0.17591E-02   -0.66193E-02 47008   0.456E+00    0.507E-01
DAV:  16    -0.428531437831E+03    0.56396E-03   -0.18429E-02 46704   0.288E+00    0.370E-01
DAV:  17    -0.428532155141E+03   -0.71731E-03   -0.38900E-03 40744   0.116E+00    0.120E-01
DAV:  18    -0.428532205282E+03   -0.50141E-04   -0.15011E-03 37552   0.695E-01    0.753E-02
DAV:  19    -0.428532257486E+03   -0.52204E-04   -0.29583E-04 23808   0.314E-01    0.596E-02
DAV:  20    -0.428532305895E+03   -0.48409E-04   -0.10486E-04 20208   0.312E-01    0.242E-02
DAV:  21    -0.428532316724E+03   -0.10829E-04   -0.65354E-05 18800   0.154E-01    0.137E-02
DAV:  22    -0.428532326891E+03   -0.10168E-04   -0.45613E-05 17960   0.158E-01    0.966E-03
DAV:  23    -0.428532333233E+03   -0.63413E-05   -0.34930E-05 17016   0.113E-01    0.882E-03
DAV:  24    -0.428532337189E+03   -0.39561E-05   -0.30525E-05 16320   0.120E-01
   1 F= -.42853234E+03 E0= -.42853234E+03  d E =-.312079E-20  mag=    16.0000
```

Transport needs the bands' slopes within a few kT of each edge, which a uniform mesh smooths over where a valley is narrow. So the levels were found on an 8×6×6 mesh, and its spacing was then halved, up to three times, wherever a band bends sharply near an edge. That gave 205 distinct k-points, 148 of them on the uniform mesh. 24 valence and 11 conduction levels come within 1.2 eV of the edges, and BoltzTraP2 fitted each by a Fourier series that reaches 93 Å in real space. The density, the levels and the fit took 7538 s on 16 CPUs (AMD EPYC).

These are the levels in eV that VASP returned at the 160 k-points that come nearest to either edge, with the nearest first. V1 is the highest valence level and C1 the lowest conduction level.

| k | V3 | V2 | V1 | C1 | C2 | C3 |
| --- | --- | --- | --- | --- | --- | --- |
| (0, 0, 0) | 4.1591 | 4.2358 | 4.3621 | 6.4133 | 6.4506 | 6.5426 |
| (0, 0.167, 0) | 4.1490 | 4.2431 | 4.3610 | 6.3559 | 6.4774 | 6.5792 |
| (0.375, 0.333, 0.167) | 4.0662 | 4.2616 | 4.2741 | 5.8628 | 6.4234 | 6.5940 |
| (0, 0.333, 0) | 4.1596 | 4.2561 | 4.3578 | 6.2886 | 6.5188 | 6.6052 |
| (0, 0.5, 0) | 4.1632 | 4.2619 | 4.3554 | 6.2628 | 6.5358 | 6.6113 |
| (0.375, 0.25, 0.083) | 4.0836 | 4.2465 | 4.2795 | 5.8706 | 6.4008 | 6.5782 |
| (0.125, 0, 0) | 4.1309 | 4.2284 | 4.3516 | 6.3318 | 6.3883 | 6.5781 |
| (0, 0.167, 0.167) | 4.1476 | 4.2545 | 4.3511 | 6.3959 | 6.4766 | 6.5675 |
| (0.125, −0.167, −0.167) | 4.1248 | 4.2102 | 4.3510 | 6.3707 | 6.4188 | 6.6019 |
| (0.375, 0.333, 0.083) | 4.0700 | 4.2451 | 4.2799 | 5.8724 | 6.3632 | 6.5641 |
| (0, 0.333, 0.167) | 4.1569 | 4.2676 | 4.3500 | 6.3462 | 6.5204 | 6.5710 |
| (0.125, −0.167, 0) | 4.1470 | 4.2234 | 4.3499 | 6.3702 | 6.4826 | 6.5343 |
| (0.125, 0.167, 0) | 4.1299 | 4.2229 | 4.3494 | 6.2091 | 6.3922 | 6.6098 |
| (0.125, 0, −0.167) | 4.1232 | 4.1999 | 4.3492 | 6.2867 | 6.3794 | 6.6368 |
| (0, 0, 0.167) | 4.1516 | 4.2413 | 4.3491 | 6.3628 | 6.4556 | 6.6410 |
| (0.438, 0.333, 0.167) | 4.0823 | 4.2372 | 4.2632 | 5.8743 | 6.3569 | 6.5554 |
| (0.375, 0.25, 0.167) | 4.0825 | 4.2590 | 4.2686 | 5.8744 | 6.4496 | 6.5626 |
| (0.125, −0.333, −0.167) | 4.1354 | 4.2284 | 4.3479 | 6.3526 | 6.4682 | 6.5757 |
| (0, 0.5, 0.167) | 4.1675 | 4.2660 | 4.3471 | 6.2890 | 6.5382 | 6.6224 |
| (0, 0.167, −0.167) | 4.1654 | 4.2396 | 4.3470 | 6.3029 | 6.4838 | 6.7030 |
| (0.125, 0.167, −0.167) | 4.1321 | 4.2039 | 4.3464 | 6.2308 | 6.3517 | 6.6271 |
| (0, 0.333, −0.167) | 4.1717 | 4.2516 | 4.3462 | 6.2729 | 6.5250 | 6.6820 |
| (0.125, 0.333, 0) | 4.1431 | 4.2229 | 4.3457 | 6.1548 | 6.4541 | 6.5988 |
| (0.125, 0.333, −0.167) | 4.1446 | 4.2190 | 4.3440 | 6.2224 | 6.4000 | 6.5995 |
| (0.438, 0.25, 0.083) | 4.1113 | 4.2245 | 4.2676 | 5.8787 | 6.3595 | 6.5547 |
| (0.125, 0.5, −0.167) | 4.1451 | 4.2317 | 4.3437 | 6.2686 | 6.4780 | 6.5773 |
| (0.125, −0.333, 0) | 4.1611 | 4.2266 | 4.3432 | 6.2701 | 6.5521 | 6.5864 |
| (0.375, 0.417, 0.167) | 4.0576 | 4.2553 | 4.2802 | 5.8795 | 6.3981 | 6.5678 |
| (0.438, 0.25, 0.167) | 4.1057 | 4.2394 | 4.2591 | 5.8810 | 6.4131 | 6.5575 |
| (0.125, 0.5, 0) | 4.1560 | 4.2279 | 4.3412 | 6.1804 | 6.5354 | 6.6161 |
| (0.375, 0.333, 0.25) | 4.0647 | 4.2680 | 4.2707 | 5.8858 | 6.4539 | 6.5670 |
| (0.438, 0.333, 0.083) | 4.0869 | 4.2206 | 4.2668 | 5.8858 | 6.3040 | 6.4843 |
| (0.375, 0.417, 0.25) | 4.0537 | 4.2694 | 4.2763 | 5.8899 | 6.4419 | 6.5817 |
| (0.312, 0.333, 0.167) | 4.0774 | 4.2690 | 4.2853 | 5.8913 | 6.4720 | 6.6021 |
| (0.438, 0.417, 0.167) | 4.0661 | 4.2300 | 4.2697 | 5.8928 | 6.3160 | 6.4790 |
| (0.25, −0.167, −0.167) | 4.1266 | 4.1894 | 4.3298 | 6.2869 | 6.3522 | 6.5825 |
| (0.125, 0.167, 0.167) | 4.1405 | 4.2609 | 4.3284 | 6.2402 | 6.4709 | 6.5835 |
| (0.438, 0.167, 0.083) | 4.1406 | 4.2241 | 4.2682 | 5.8944 | 6.4282 | 6.5390 |
| (0.25, 0, −0.167) | 4.1148 | 4.1926 | 4.3276 | 6.1838 | 6.3300 | 6.5815 |
| (0.25, 0, 0) | 4.1127 | 4.2212 | 4.3274 | 6.1400 | 6.3698 | 6.5891 |
| (0.125, 0.333, 0.167) | 4.1510 | 4.2553 | 4.3273 | 6.1588 | 6.5210 | 6.5871 |
| (0.438, 0.333, 0.25) | 4.0738 | 4.2495 | 4.2639 | 5.8958 | 6.3899 | 6.5678 |
| (0.375, 0.167, 0.083) | 4.1062 | 4.2410 | 4.2795 | 5.8960 | 6.4419 | 6.5430 |
| (0, 0.5, 0.333) | 4.1789 | 4.2738 | 4.3265 | 6.3661 | 6.5448 | 6.6145 |
| (0.125, 0.5, −0.333) | 4.1500 | 4.2472 | 4.3257 | 6.3407 | 6.4564 | 6.5924 |
| (0, 0.333, 0.333) | 4.1703 | 4.2733 | 4.3256 | 6.4094 | 6.5150 | 6.5962 |
| (0.312, 0.333, 0.083) | 4.0797 | 4.2497 | 4.2949 | 5.8972 | 6.4145 | 6.6098 |
| (0.375, 0.25, 0) | 4.0886 | 4.2289 | 4.2855 | 5.8972 | 6.3391 | 6.5604 |
| (0.125, 0.333, −0.333) | 4.1506 | 4.2402 | 4.3245 | 6.2791 | 6.4471 | 6.5827 |
| (0, 0.333, −0.333) | 4.1800 | 4.2567 | 4.3240 | 6.2950 | 6.5643 | 6.6739 |
| (0.125, 0, 0.167) | 4.1548 | 4.2583 | 4.3237 | 6.3744 | 6.4305 | 6.5631 |
| (0.125, −0.333, −0.333) | 4.1431 | 4.2357 | 4.3232 | 6.3641 | 6.4605 | 6.6261 |
| (0.25, 0.167, 0) | 4.0986 | 4.2252 | 4.3226 | 6.0145 | 6.3531 | 6.6208 |
| (0, 0.167, 0.333) | 4.1626 | 4.2570 | 4.3223 | 6.3363 | 6.5408 | 6.6542 |
| (0.25, −0.167, 0) | 4.1382 | 4.2047 | 4.3222 | 6.2955 | 6.3478 | 6.5383 |
| (0.438, 0.417, 0.25) | 4.0586 | 4.2448 | 4.2733 | 5.9013 | 6.3507 | 6.5585 |
| (0.312, 0.25, 0.083) | 4.0817 | 4.2524 | 4.2949 | 5.9015 | 6.4126 | 6.6014 |
| (0.125, 0.167, −0.333) | 4.1420 | 4.2233 | 4.3210 | 6.2380 | 6.4449 | 6.5940 |
| (0, 0.167, −0.333) | 4.1733 | 4.2412 | 4.3205 | 6.2604 | 6.5470 | 6.6946 |
| (0.125, 0.5, 0.167) | 4.1732 | 4.2450 | 4.3199 | 6.1550 | 6.5668 | 6.6267 |
| (0, 0, 0.333) | 4.1649 | 4.2420 | 4.3195 | 6.2750 | 6.5346 | 6.7065 |
| (0.25, −0.333, −0.167) | 4.1310 | 4.1860 | 4.3195 | 6.2814 | 6.3532 | 6.5299 |
| (0.125, −0.167, −0.333) | 4.1401 | 4.2155 | 4.3178 | 6.3117 | 6.4794 | 6.6403 |
| (0.25, 0.167, −0.167) | 4.1094 | 4.1952 | 4.3178 | 6.1095 | 6.2801 | 6.5723 |
| (0.125, −0.167, 0.167) | 4.1828 | 4.2413 | 4.3171 | 6.3257 | 6.5311 | 6.6008 |
| (0.125, 0, −0.333) | 4.1396 | 4.2108 | 4.3165 | 6.2525 | 6.4674 | 6.6163 |
| (0.25, 0.333, 0) | 4.1076 | 4.2135 | 4.3159 | 5.9856 | 6.3827 | 6.5987 |
| (0.438, 0.25, 0) | 4.1139 | 4.2066 | 4.2751 | 5.9071 | 6.3001 | 6.5024 |
| (0.312, 0.25, 0.167) | 4.0839 | 4.2663 | 4.2815 | 5.9079 | 6.4501 | 6.6116 |
| (0.125, −0.333, 0.167) | 4.1915 | 4.2346 | 4.3140 | 6.2219 | 6.5703 | 6.6911 |
| (0.438, 0.167, 0) | 4.1433 | 4.2090 | 4.2783 | 5.9089 | 6.3668 | 6.5551 |
| (0.375, 0.167, 0) | 4.1101 | 4.2264 | 4.2894 | 5.9091 | 6.3913 | 6.5528 |
| (0, 0.5, 0.5) | 4.1868 | 4.2766 | 4.3132 | 6.4336 | 6.5369 | 6.5979 |
| (0.375, 0.25, 0.25) | 4.0823 | 4.2584 | 4.2658 | 5.9103 | 6.4489 | 6.5690 |
| (0.312, 0.083, −0.083) | 4.1129 | 4.2100 | 4.3122 | 6.0170 | 6.3632 | 6.5648 |
| (0.25, −0.333, 0) | 4.1414 | 4.1830 | 4.3116 | 6.1947 | 6.4363 | 6.5167 |
| (0.438, 0.167, 0.167) | 4.1322 | 4.2374 | 4.2560 | 5.9111 | 6.4802 | 6.4971 |
| (0.375, 0.333, 0) | 4.0778 | 4.2228 | 4.2813 | 5.9116 | 6.2992 | 6.4943 |
| (0.25, 0.5, 0) | 4.1240 | 4.1895 | 4.3106 | 6.0585 | 6.4343 | 6.5492 |
| (0, 0.333, 0.5) | 4.1827 | 4.2663 | 4.3101 | 6.3568 | 6.5908 | 6.6239 |
| (0.375, 0.167, 0.167) | 4.1047 | 4.2515 | 4.2639 | 5.9135 | 6.4519 | 6.5574 |
| (0.25, 0.333, −0.167) | 4.1187 | 4.1976 | 4.3089 | 6.1165 | 6.2730 | 6.5442 |
| (0.312, 0.083, 0) | 4.1078 | 4.2258 | 4.3089 | 5.9910 | 6.3910 | 6.5767 |
| (0.25, 0.5, −0.167) | 4.1288 | 4.1921 | 4.3085 | 6.1937 | 6.3126 | 6.5116 |
| (0.312, 0.167, −0.083) | 4.0993 | 4.2132 | 4.3067 | 5.9842 | 6.3292 | 6.5787 |
| (0.438, 0.25, 0.25) | 4.0952 | 4.2506 | 4.2549 | 5.9161 | 6.4353 | 6.5231 |
| (0.312, 0.167, 0) | 4.0921 | 4.2316 | 4.3060 | 5.9454 | 6.3723 | 6.5874 |
| (0, 0.167, 0.5) | 4.1739 | 4.2473 | 4.3043 | 6.2731 | 6.5770 | 6.6800 |
| (0.125, 0.5, 0.5) | 4.1661 | 4.2646 | 4.3018 | 6.2974 | 6.5178 | 6.6102 |
| (0, 0, 0.5) | 4.1698 | 4.2383 | 4.3017 | 6.2409 | 6.5700 | 6.6801 |
| (0.375, 0.5, 0.167) | 4.0596 | 4.2378 | 4.2853 | 5.9213 | 6.3824 | 6.4971 |
| (0.125, 0.333, 0.333) | 4.1632 | 4.2775 | 4.3011 | 6.2324 | 6.5474 | 6.5840 |
| (0.125, 0.333, 0.5) | 4.1596 | 4.2672 | 4.3006 | 6.2937 | 6.5262 | 6.5754 |
| (0.5, 0.25, 0.083) | 4.1432 | 4.1966 | 4.2641 | 5.9250 | 6.3138 | 6.5249 |
| (0.125, 0.5, 0.333) | 4.1801 | 4.2673 | 4.2975 | 6.2081 | 6.5692 | 6.6007 |
| (0.25, 0.333, 0.167) | 4.1049 | 4.2614 | 4.2967 | 5.9558 | 6.4889 | 6.6497 |
| (0.5, 0.333, 0.167) | 4.1116 | 4.2068 | 4.2569 | 5.9262 | 6.3006 | 6.5024 |
| (0.125, 0.167, 0.333) | 4.1562 | 4.2730 | 4.2963 | 6.2947 | 6.5099 | 6.5819 |
| (0.25, −0.333, −0.333) | 4.1282 | 4.2126 | 4.2961 | 6.2687 | 6.3837 | 6.6293 |
| (0.5, 0.5, 0.5) | 4.0777 | 4.2411 | 4.2961 | 6.0940 | 6.1993 | 6.5234 |
| (0.5, 0.25, 0.167) | 4.1358 | 4.2160 | 4.2572 | 5.9268 | 6.3622 | 6.5651 |
| (0.312, 0.167, 0.083) | 4.0915 | 4.2475 | 4.2952 | 5.9347 | 6.4121 | 6.5975 |
| (0.312, 0.083, 0.083) | 4.1087 | 4.2389 | 4.2947 | 5.9932 | 6.4081 | 6.5921 |
| (0.375, 0.083, −0.083) | 4.1410 | 4.2070 | 4.2939 | 5.9715 | 6.4042 | 6.5244 |
| (0.25, −0.167, −0.333) | 4.1337 | 4.2116 | 4.2938 | 6.3265 | 6.3663 | 6.5951 |
| (0.25, 0.167, 0.167) | 4.1090 | 4.2581 | 4.2933 | 6.0278 | 6.4273 | 6.6373 |
| (0.125, −0.333, 0.5) | 4.1715 | 4.2479 | 4.2918 | 6.2966 | 6.5199 | 6.6339 |
| (0.125, 0.167, 0.5) | 4.1553 | 4.2554 | 4.2915 | 6.2790 | 6.5267 | 6.5719 |
| (0.375, 0.083, 0) | 4.1365 | 4.2200 | 4.2911 | 5.9432 | 6.4450 | 6.5171 |
| (0.25, 0.5, 0.167) | 4.1202 | 4.2397 | 4.2910 | 5.9947 | 6.5912 | 6.6092 |
| (0.375, 0.167, −0.083) | 4.1172 | 4.2093 | 4.2898 | 5.9505 | 6.3392 | 6.5541 |
| (0.375, 0, 0) | 4.1600 | 4.2115 | 4.2897 | 5.9919 | 6.4306 | 6.5454 |
| (0.25, 0.5, −0.333) | 4.1259 | 4.2245 | 4.2890 | 6.2222 | 6.3522 | 6.5714 |
| (0.375, 0, −0.167) | 4.1614 | 4.2005 | 4.2886 | 6.0491 | 6.4321 | 6.4966 |
| (0.375, −0.167, −0.167) | 4.1659 | 4.1990 | 4.2875 | 6.0947 | 6.3740 | 6.5767 |
| (0.125, −0.333, 0.333) | 4.1951 | 4.2500 | 4.2871 | 6.2362 | 6.5758 | 6.6193 |
| (0.25, 0, 0.167) | 4.1344 | 4.2452 | 4.2864 | 6.1947 | 6.3866 | 6.5808 |
| (0.125, 0, 0.333) | 4.1704 | 4.2614 | 4.2863 | 6.3350 | 6.4949 | 6.5896 |
| (0.25, 0, −0.333) | 4.1361 | 4.2142 | 4.2851 | 6.3109 | 6.3303 | 6.5244 |
| (0.375, −0.167, 0) | 4.1717 | 4.1850 | 4.2849 | 6.0940 | 6.3055 | 6.5556 |
| (0.5, 0.333, 0.083) | 4.1159 | 4.1857 | 4.2609 | 5.9378 | 6.2550 | 6.4345 |
| (0.375, −0.333, 0) | 4.1308 | 4.1459 | 4.2845 | 6.1245 | 6.2247 | 6.4078 |
| (0.5, 0.333, −0.333) | 4.0746 | 4.2165 | 4.2836 | 6.0868 | 6.2596 | 6.4065 |
| (0.5, 0.5, 0.333) | 4.0767 | 4.2251 | 4.2835 | 6.0096 | 6.2514 | 6.5120 |
| (0.375, 0.333, 0.333) | 4.0640 | 4.2642 | 4.2719 | 5.9392 | 6.4282 | 6.5711 |
| (0.375, −0.333, 0.167) | 4.1003 | 4.1834 | 4.2830 | 6.0535 | 6.3389 | 6.4367 |
| (0.5, 0.333, 0.5) | 4.0533 | 4.2478 | 4.2827 | 6.1431 | 6.2161 | 6.5107 |
| (0.5, 0.167, −0.167) | 4.1396 | 4.1732 | 4.2819 | 6.0515 | 6.2339 | 6.4879 |
| (0.25, 0.333, −0.333) | 4.1281 | 4.2294 | 4.2813 | 6.2195 | 6.2996 | 6.5357 |
| (0.5, 0.333, −0.167) | 4.1220 | 4.1420 | 4.2812 | 6.0590 | 6.1865 | 6.3257 |
| (0.5, 0.083, 0.083) | 4.1932 | 4.2073 | 4.2642 | 5.9417 | 6.4360 | 6.5508 |
| (0.5, 0.083, 0) | 4.1949 | 4.1982 | 4.2711 | 5.9419 | 6.3946 | 6.5850 |
| (0.375, 0.167, −0.167) | 4.1259 | 4.1959 | 4.2803 | 6.0166 | 6.3007 | 6.5334 |
| (0.5, 0, 0) | 4.2015 | 4.2060 | 4.2676 | 5.9425 | 6.4317 | 6.5668 |
| (0.125, −0.167, 0.333) | 4.1925 | 4.2482 | 4.2801 | 6.2953 | 6.5414 | 6.6127 |
| (0.25, 0.167, −0.333) | 4.1315 | 4.2198 | 4.2800 | 6.2600 | 6.2836 | 6.5218 |
| (0.375, 0.5, 0) | 4.0892 | 4.1745 | 4.2800 | 6.0081 | 6.2626 | 6.3701 |
| (0.125, 0, 0.5) | 4.1628 | 4.2416 | 4.2798 | 6.2777 | 6.5204 | 6.5924 |
| (0.5, 0.167, 0) | 4.1690 | 4.1891 | 4.2752 | 5.9433 | 6.3256 | 6.5615 |
| (0.25, 0.333, 0.333) | 4.1168 | 4.2643 | 4.2786 | 6.0332 | 6.4847 | 6.6612 |
| (0.375, 0.083, 0.083) | 4.1326 | 4.2317 | 4.2783 | 5.9441 | 6.4454 | 6.5439 |
| (0.125, −0.167, 0.5) | 4.1725 | 4.2360 | 4.2785 | 6.2908 | 6.5192 | 6.6218 |
| (0.5, 0.167, 0.167) | 4.1600 | 4.2204 | 4.2573 | 5.9446 | 6.4316 | 6.5290 |
| (0.25, −0.333, 0.167) | 4.1540 | 4.2146 | 4.2779 | 6.1189 | 6.5680 | 6.5732 |
| (0.438, 0, −0.083) | 4.1892 | 4.2017 | 4.2775 | 5.9696 | 6.4462 | 6.5221 |
| (0.312, 0.167, 0.167) | 4.0964 | 4.2581 | 4.2774 | 5.9533 | 6.4298 | 6.6162 |
| (0.5, 0.417, 0.167) | 4.0921 | 4.1947 | 4.2588 | 5.9454 | 6.2553 | 6.4158 |
| (0.25, −0.167, 0.167) | 4.1624 | 4.2262 | 4.2766 | 6.2754 | 6.4039 | 6.5534 |
| (0.375, 0.5, 0.333) | 4.0562 | 4.2689 | 4.2762 | 5.9508 | 6.4432 | 6.5554 |
| (0.5, 0.333, 0.25) | 4.0953 | 4.2259 | 4.2610 | 5.9470 | 6.3269 | 6.5701 |
| (0.375, −0.333, −0.167) | 4.1395 | 4.1841 | 4.2755 | 6.1234 | 6.2627 | 6.4694 |
| (0.438, 0, 0) | 4.1926 | 4.2046 | 4.2738 | 5.9547 | 6.4389 | 6.5497 |
| (0.438, −0.083, −0.083) | 4.1945 | 4.1998 | 4.2737 | 5.9821 | 6.4200 | 6.5640 |
| (0.25, 0.5, 0.333) | 4.1243 | 4.2634 | 4.2736 | 6.0337 | 6.5420 | 6.6707 |
| (0.312, 0.083, 0.167) | 4.1144 | 4.2480 | 4.2732 | 6.0235 | 6.4062 | 6.6096 |
| (0.438, −0.083, 0) | 4.1952 | 4.1953 | 4.2731 | 5.9824 | 6.3745 | 6.6072 |
| (0.5, 0.333, 0) | 4.1105 | 4.1654 | 4.2697 | 5.9772 | 6.2025 | 6.3813 |
| (0.5, 0.333, 0.333) | 4.0744 | 4.2400 | 4.2697 | 5.9986 | 6.3208 | 6.5399 |
| (0.375, −0.333, −0.333) | 4.1079 | 4.2260 | 4.2690 | 6.1824 | 6.2634 | 6.6077 |
| (0.5, 0.417, 0.25) | 4.0788 | 4.2159 | 4.2661 | 5.9538 | 6.2798 | 6.5004 |

BoltzTraP2 returned 4.3621 eV for the valence band's top and 5.8605 eV for the conduction band's bottom. Their difference is a gap of 1.498 eV, against 1.112 eV in the run that relaxed the cell, which had rVV10 and other settings, and no Hubbard term. The gap is left as it is, with no hybrid's correction.

A series can swing between its points, so 40 further k-points beside the edges were calculated and kept out of the fit:

| k | V1 calculated | V1 fitted | C1 calculated | C1 fitted |
| --- | --- | --- | --- | --- |
| (0.004, −0.012, −0.007) | 4.3620 | 4.3621 | 6.4130 | 6.4131 |
| (−0.02, −0.009, 0.019) | 4.3618 | 4.3618 | 6.4108 | 6.4073 |
| (−0.012, 0.032, −0.047) | 4.3601 | 4.3603 | 6.4123 | 6.4046 |
| (−0.051, 0.059, 0.038) | 4.3608 | 4.3609 | 6.4054 | 6.4043 |
| (0.004, 0.155, −0.007) | 4.3610 | 4.3610 | 6.3573 | 6.3570 |
| (−0.02, 0.158, 0.019) | 4.3611 | 4.3612 | 6.3745 | 6.3778 |
| (−0.012, 0.199, −0.047) | 4.3579 | 4.3581 | 6.3344 | 6.3331 |
| (−0.051, 0.226, 0.038) | 4.3590 | 4.3593 | 6.3602 | 6.3653 |
| (0.004, 0.322, −0.007) | 4.3580 | 4.3580 | 6.2891 | 6.2888 |
| (−0.02, 0.325, 0.019) | 4.3579 | 4.3579 | 6.3034 | 6.3041 |
| (−0.012, 0.365, −0.047) | 4.3548 | 4.3550 | 6.2756 | 6.2754 |
| (−0.051, 0.392, 0.038) | 4.3549 | 4.3551 | 6.2852 | 6.2849 |
| (0.004, 0.488, −0.007) | 4.3554 | 4.3554 | 6.2627 | 6.2627 |
| (−0.02, 0.491, 0.019) | 4.3552 | 4.3552 | 6.2625 | 6.2624 |
| (−0.012, −0.468, −0.047) | 4.3545 | 4.3545 | 6.2638 | 6.2636 |
| (−0.051, −0.441, 0.038) | 4.3543 | 4.3542 | 6.2460 | 6.2458 |
| (0.129, −0.012, −0.007) | 4.3518 | 4.3518 | 6.3355 | 6.3330 |
| (0.105, −0.009, 0.019) | 4.3528 | 4.3528 | 6.3692 | 6.3643 |
| (0.113, 0.032, −0.047) | 4.3553 | 4.3552 | 6.3127 | 6.3120 |
| (0.074, 0.059, 0.038) | 4.3556 | 4.3556 | 6.3588 | 6.3610 |
| (0.379, 0.155, −0.007) | 4.2894 | 4.2894 | 5.9139 | 5.9140 |
| (0.355, 0.158, 0.019) | 4.2931 | 4.2931 | 5.9146 | 5.9147 |
| (0.363, 0.199, −0.047) | 4.2917 | 4.2918 | 5.9278 | 5.9278 |
| (0.324, 0.226, 0.038) | 4.2975 | 4.2974 | 5.9070 | 5.9071 |
| (0.379, 0.155, 0.159) | 4.2641 | 4.2641 | 5.9169 | 5.9170 |
| (0.355, 0.158, 0.185) | 4.2632 | 4.2632 | 5.9362 | 5.9364 |
| (0.363, 0.199, 0.12) | 4.2766 | 4.2765 | 5.8888 | 5.8888 |
| (0.324, 0.226, 0.205) | 4.2705 | 4.2704 | 5.9236 | 5.9232 |
| (0.379, 0.322, −0.007) | 4.2809 | 4.2808 | 5.9123 | 5.9123 |
| (0.355, 0.325, 0.019) | 4.2869 | 4.2867 | 5.9011 | 5.9006 |
| (0.363, 0.365, −0.047) | 4.2806 | 4.2803 | 5.9601 | 5.9609 |
| (0.324, 0.392, 0.038) | 4.2937 | 4.2937 | 5.9254 | 5.9248 |
| (0.379, 0.322, 0.159) | 4.2732 | 4.2732 | 5.8617 | 5.8616 |
| (0.355, 0.325, 0.185) | 4.2752 | 4.2751 | 5.8704 | 5.8705 |
| (0.363, 0.365, 0.12) | 4.2817 | 4.2816 | 5.8721 | 5.8722 |
| (0.324, 0.392, 0.205) | 4.2812 | 4.2811 | 5.8936 | 5.8935 |
| (0.379, 0.488, 0.159) | 4.2846 | 4.2846 | 5.9152 | 5.9158 |
| (0.355, 0.491, 0.185) | 4.2847 | 4.2848 | 5.9169 | 5.9155 |
| (0.363, −0.468, 0.12) | 4.2878 | 4.2880 | 5.9597 | 5.9595 |
| (0.324, −0.441, 0.205) | 4.2801 | 4.2804 | 5.9723 | 5.9668 |

Over all the bands, weighted by how near each level is to its edge, the root mean square miss is 1.0 meV. The series overshoots the calculated edges by 2 meV at most.

### Valleys and band edges

A valley is a minimum of a band's distance from the gap. Minima with a barrier of under 15 meV between them count as one valley, which is placed at a point of symmetry if it holds one, and its depth is that of its lowest point. These lie within 0.3 eV of their edge. Copies are those that symmetry makes, less any that are joined in that way, and more copies or bands hold more carriers at the same energy. Each band here holds one electron to a cell, since the two spins are counted apart.

| Carriers | k | Depth (eV) | Copies | Bands |
| --- | --- | --- | --- | --- |
| holes | (0, 0, 0) | 0.000 | 1 | 1 |
| holes | (0, 0.5, 0.5) | 0.080 | 1 | 1 |
| holes | (0.5, 0, 0) | 0.156 | 1 | 1 |
| holes | (0, 0.5, 0.5) | 0.163 | 1 | 1 |
| holes | (0, 0, 0) | 0.203 | 1 | 1 |
| holes | (0, 0, 0.5) | 0.254 | 1 | 1 |
| electrons | (−0.389, −0.312, −0.146) | 0.000 | 2 | 1 |
| electrons | (0.5, 0.5, 0) | 0.278 | 1 | 1 |

The highest valence band is 0.14 eV wide among the calculated points, and the lowest conduction band 0.57 eV.

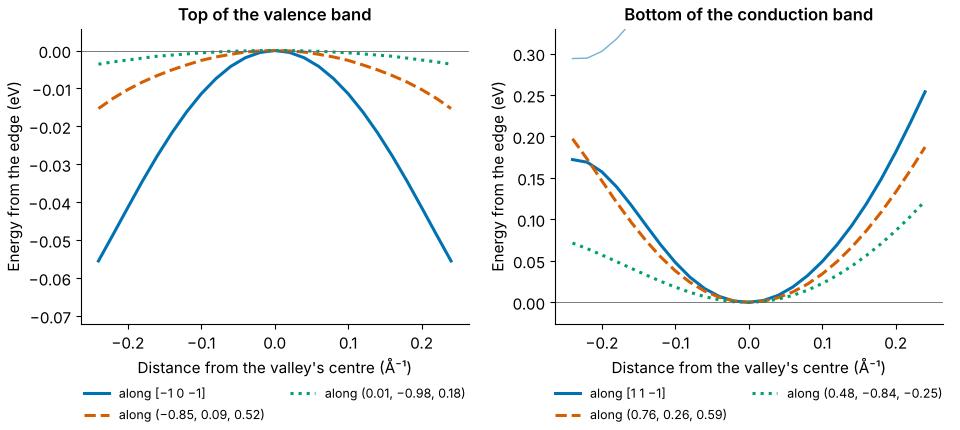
The interpolated bands of Mn2NiHgO6 (S4) near each edge, in r²SCAN+U, along the three principal axes of that side's conductivity. Thick lines are the band at the edge, and thin ones any of the next three that come into view. The two panels have their own scales.

The band at the holes' edge, in eV from that edge, through k = (0, 0, 0):

| Distance (Å⁻¹) | Along [−1 0 −1] | Along (−0.85, 0.09, 0.52) | Along (0.01, −0.98, 0.18) |
| --- | --- | --- | --- |
| −0.24 | −0.0555 | −0.0153 | −0.0036 |
| −0.22 | −0.0485 | −0.0126 | −0.0030 |
| −0.20 | −0.0414 | −0.0103 | −0.0025 |
| −0.18 | −0.0344 | −0.0083 | −0.0020 |
| −0.16 | −0.0278 | −0.0066 | −0.0015 |
| −0.14 | −0.0217 | −0.0051 | −0.0012 |
| −0.12 | −0.0162 | −0.0038 | −0.0009 |
| −0.10 | −0.0114 | −0.0026 | −0.0006 |
| −0.08 | −0.0074 | −0.0017 | −0.0004 |
| −0.06 | −0.0042 | −0.0010 | −0.0002 |
| −0.04 | −0.0019 | −0.0004 | −0.0001 |
| −0.02 | −0.0005 | −0.0001 | 0.0000 |
| 0.00 | 0.0000 | 0.0000 | 0.0000 |
| 0.02 | −0.0005 | −0.0001 | 0.0000 |
| 0.04 | −0.0019 | −0.0004 | −0.0001 |
| 0.06 | −0.0042 | −0.0010 | −0.0002 |
| 0.08 | −0.0074 | −0.0017 | −0.0004 |
| 0.10 | −0.0114 | −0.0026 | −0.0006 |
| 0.12 | −0.0162 | −0.0038 | −0.0009 |
| 0.14 | −0.0217 | −0.0051 | −0.0012 |
| 0.16 | −0.0278 | −0.0066 | −0.0015 |
| 0.18 | −0.0344 | −0.0083 | −0.0020 |
| 0.20 | −0.0414 | −0.0103 | −0.0025 |
| 0.22 | −0.0485 | −0.0126 | −0.0030 |
| 0.24 | −0.0555 | −0.0153 | −0.0036 |

Its rise is its mean move away from the gap at ±0.04 Å⁻¹, and a parabola has m/mₑ = 3.81 eV Å² × k² over that rise. These masses are the fitted series' at this one point, and the next section's average over all the warm carriers. A rise that is smaller than the fit's miss of 1.0 meV gives only a rough one.

| Along | Rise (meV) | Mass (mₑ) |
| --- | --- | --- |
| [−1 0 −1] | 1.90 | 3.2 |
| (−0.85, 0.09, 0.52) | 0.40 | 15 |
| (0.01, −0.98, 0.18) | 0.10 | flat |

The band at the electrons' edge, in eV from that edge, through k = (−0.389, −0.312, −0.146):

| Distance (Å⁻¹) | Along [1 1 −1] | Along (0.76, 0.26, 0.59) | Along (0.48, −0.84, −0.25) |
| --- | --- | --- | --- |
| −0.24 | 0.1721 | 0.1972 | 0.0714 |
| −0.22 | 0.1689 | 0.1726 | 0.0646 |
| −0.20 | 0.1573 | 0.1464 | 0.0570 |
| −0.18 | 0.1392 | 0.1205 | 0.0490 |
| −0.16 | 0.1169 | 0.0964 | 0.0409 |
| −0.14 | 0.0929 | 0.0743 | 0.0329 |
| −0.12 | 0.0693 | 0.0547 | 0.0252 |
| −0.10 | 0.0480 | 0.0378 | 0.0182 |
| −0.08 | 0.0301 | 0.0240 | 0.0119 |
| −0.06 | 0.0164 | 0.0134 | 0.0067 |
| −0.04 | 0.0069 | 0.0059 | 0.0028 |
| −0.02 | 0.0014 | 0.0014 | 0.0005 |
| 0.00 | −0.0001 | −0.0001 | −0.0001 |
| 0.02 | 0.0021 | 0.0013 | 0.0009 |
| 0.04 | 0.0083 | 0.0055 | 0.0037 |
| 0.06 | 0.0184 | 0.0124 | 0.0082 |
| 0.08 | 0.0321 | 0.0219 | 0.0145 |
| 0.10 | 0.0491 | 0.0341 | 0.0226 |
| 0.12 | 0.0692 | 0.0489 | 0.0323 |
| 0.14 | 0.0923 | 0.0663 | 0.0435 |
| 0.16 | 0.1186 | 0.0862 | 0.0563 |
| 0.18 | 0.1482 | 0.1084 | 0.0705 |
| 0.20 | 0.1811 | 0.1328 | 0.0863 |
| 0.22 | 0.2166 | 0.1592 | 0.1035 |
| 0.24 | 0.2539 | 0.1872 | 0.1222 |

Its rises and masses are found in the same way.

| Along | Rise (meV) | Mass (mₑ) |
| --- | --- | --- |
| [1 1 −1] | 7.70 | 0.79 |
| (0.76, 0.26, 0.59) | 5.80 | 1.1 |
| (0.48, −0.84, −0.25) | 3.35 | 1.8 |

### Effective masses

The mass that counts for conduction averages over every valley and band that the carriers occupy. With one time τ between collisions, σ = ne²τ/m, so the calculated σ/τ and n give the tensor 1/m without any knowledge of τ.

For holes at 300 K, BoltzTraP2 returned these densities and conductivities, with σ/τ in 10¹⁶ S/(m s):

| Fermi level into the band (eV) | Holes per cm³ | xx | xy | xz | yy | yz | zz |
| --- | --- | --- | --- | --- | --- | --- | --- |
| −0.270 | 1.45×10¹⁶ | 0.0044 | 0.0003 | 0.0014 | 0.0006 | 0.0009 | 0.0056 |
| −0.250 | 3.13×10¹⁶ | 0.0095 | 0.0006 | 0.0030 | 0.0013 | 0.0021 | 0.0122 |
| −0.230 | 6.80×10¹⁶ | 0.0207 | 0.0014 | 0.0066 | 0.0029 | 0.0044 | 0.0264 |
| −0.210 | 1.47×10¹⁷ | 0.0448 | 0.0030 | 0.0143 | 0.0063 | 0.0096 | 0.0573 |
| −0.190 | 3.19×10¹⁷ | 0.0970 | 0.0065 | 0.0310 | 0.0136 | 0.0209 | 0.1242 |
| −0.170 | 6.92×10¹⁷ | 0.2102 | 0.0140 | 0.0673 | 0.0295 | 0.0452 | 0.2692 |
| −0.150 | 1.50×10¹⁸ | 0.4554 | 0.0304 | 0.1456 | 0.0639 | 0.0979 | 0.5830 |
| −0.130 | 3.24×10¹⁸ | 0.9853 | 0.0656 | 0.3147 | 0.1384 | 0.2119 | 1.2612 |
| −0.110 | 7.01×10¹⁸ | 2.1274 | 0.1414 | 0.6779 | 0.2992 | 0.4573 | 2.7224 |
| −0.090 | 1.51×10¹⁹ | 4.5727 | 0.3026 | 1.4498 | 0.6448 | 0.9822 | 5.8484 |
| −0.070 | 3.23×10¹⁹ | 9.7362 | 0.6381 | 3.0541 | 1.3804 | 2.0879 | 12.4369 |
| −0.050 | 6.79×10¹⁹ | 20.3312 | 1.3057 | 6.2352 | 2.9168 | 4.3449 | 25.9051 |

Between those rows, the 1.0×10¹⁷ holes per cm³ of a net doping of 10¹⁷ have this σ/τ, in the same unit:

```
    0.030399     0.002029     0.009728
    0.002029     0.004266     0.006539
    0.009728     0.006539     0.038922
```

Dividing by ne²/mₑ = 0.2818, also in that unit, gives 1/m in 1/mₑ:

```
    0.10788     0.00720     0.03452
    0.00720     0.01514     0.02321
    0.03452     0.02321     0.13812
```

Its principal masses are 6.1 along [1 0 1], 12 along (0.85, −0.09, −0.52) and over 30 along (−0.01, 0.98, −0.18). The conductivity mass of grains side by side is their harmonic mean, 11.5 mₑ. The Fermi level lies 0.220 eV from the edge, inside the gap, where one parabolic band of free electrons would hold 5.05×10¹⁵ per cm³. The density-of-states mass is therefore (1.00×10¹⁷/5.05×10¹⁵)^(2/3) = 7.32 mₑ.

With four different tenths of the k-points left out of the fit, though never the two at the edges, the conductivity mass is 11.53, 11.51, 11.52 and 11.47. Its largest change, 0.046 mₑ, is taken as the error from the sampling.

For electrons at 300 K, BoltzTraP2 returned these densities and conductivities, with σ/τ in 10¹⁶ S/(m s):

| Fermi level into the band (eV) | Electrons per cm³ | xx | xy | xz | yy | yz | zz |
| --- | --- | --- | --- | --- | --- | --- | --- |
| −0.208 | 1.07×10¹⁶ | 0.0256 | 0.0076 | −0.0008 | 0.0191 | −0.0061 | 0.0313 |
| −0.188 | 2.32×10¹⁶ | 0.0554 | 0.0164 | −0.0017 | 0.0415 | −0.0131 | 0.0678 |
| −0.168 | 5.03×10¹⁶ | 0.1200 | 0.0356 | −0.0038 | 0.0899 | −0.0284 | 0.1469 |
| −0.148 | 1.09×10¹⁷ | 0.2600 | 0.0771 | −0.0082 | 0.1947 | −0.0616 | 0.3182 |
| −0.128 | 2.36×10¹⁷ | 0.5628 | 0.1670 | −0.0177 | 0.4214 | −0.1334 | 0.6888 |
| −0.108 | 5.10×10¹⁷ | 1.2166 | 0.3611 | −0.0381 | 0.9107 | −0.2883 | 1.4888 |
| −0.088 | 1.10×10¹⁸ | 2.6212 | 0.7784 | −0.0820 | 1.9612 | −0.6209 | 3.2077 |
| −0.068 | 2.35×10¹⁸ | 5.6088 | 1.6674 | −0.1746 | 4.1930 | −1.3282 | 6.8639 |
| −0.048 | 4.97×10¹⁸ | 11.8358 | 3.5264 | −0.3647 | 8.8316 | −2.8007 | 14.4846 |
| −0.028 | 1.02×10¹⁹ | 24.3172 | 7.2771 | −0.7336 | 18.0772 | −5.7450 | 29.7599 |
| −0.008 | 2.02×10¹⁹ | 47.7119 | 14.3914 | −1.3787 | 35.2193 | −11.2370 | 58.3907 |
| +0.012 | 3.72×10¹⁹ | 87.4973 | 26.7221 | −2.3247 | 63.8153 | −20.4913 | 107.0660 |
| +0.032 | 6.36×10¹⁹ | 147.8630 | 45.9214 | −3.3523 | 105.9110 | −34.3092 | 180.8450 |

Between those rows, the 1.0×10¹⁷ electrons per cm³ of a net doping of 10¹⁷ have this σ/τ, in the same unit:

```
    0.2385     0.0708    -0.0075
    0.0708     0.1786    -0.0565
   -0.0075    -0.0565     0.2919
```

Dividing by ne²/mₑ = 0.2818, also in that unit, gives 1/m in 1/mₑ:

```
    0.846     0.251    -0.027
    0.251     0.634    -0.201
   -0.027    -0.201     1.036
```

Its principal masses are 0.85 along [−1 −1 1], 1.1 along (0.76, 0.26, 0.59) and 2.3 along (−0.49, 0.84, 0.25). The conductivity mass of grains side by side is their harmonic mean, 1.19 mₑ. The Fermi level lies 0.151 eV from the edge, inside the gap, where one parabolic band of free electrons would hold 7.38×10¹⁶ per cm³. The density-of-states mass is therefore (1.00×10¹⁷/7.38×10¹⁶)^(2/3) = 1.22 mₑ.

With four different tenths of the k-points left out of the fit, though never the two at the edges, the conductivity mass is 1.192, 1.185, 1.207 and 1.191. Its largest change, 0.015 mₑ, is taken as the error from the sampling. BoltzTraP2's four fits and sums, for both carriers, took 32 s on 4 CPUs (AMD EPYC).

Hotter carriers reach further from the edge, where a band is no longer a parabola and other valleys begin:

| Carriers | T (K) | Lightest | Middle | Heaviest | Conductivity mass | Density-of-states mass |
| --- | --- | --- | --- | --- | --- | --- |
| holes | 300 | 6.08 | 11.6 | over 30 | 11.5 | 7.32 |
| holes | 600 | 11.3 | 16.6 | over 30 | 18.3 | 6.92 |
| holes | 900 | 16.7 | 21.6 | over 30 | 24.2 | 6.59 |
| electrons | 300 | 0.850 | 1.10 | 2.34 | 1.19 | 1.22 |
| electrons | 600 | 1.01 | 1.20 | 2.94 | 1.39 | 1.29 |
| electrons | 900 | 1.25 | 1.43 | 3.51 | 1.68 | 1.35 |

### The undoped crystal

A band holds carriers as N = 2(m kT/2πħ²)^(3/2) levels at its edge would, with m the density-of-states mass above. Heat then excites nᵢ = √(N_c N_v) exp(−E_g/2kT) of each kind. The gap is 1.498 eV, as these bands have it, and is kept at its value for atoms at rest.

| T (K) | N_c (per cm³) | N_v (per cm³) | E_g/2kT | nᵢ (per cm³) | Fermi level above the valence top (eV) |
| --- | --- | --- | --- | --- | --- |
| 300 | 3.40×10¹⁹ | 4.97×10²⁰ | 28.98 | 3.37×10⁷ | 0.784 |
| 600 | 1.04×10²⁰ | 1.29×10²¹ | 14.49 | 1.87×10¹⁴ | 0.814 |
| 900 | 2.04×10²⁰ | 2.20×10²¹ | 9.66 | 4.28×10¹⁶ | 0.841 |

### The Hall effect

With one kind of carrier alone, a Hall measurement gives n/r in place of the carriers' density n. With one time between collisions, the factor r is 1 for a single parabolic band, and departs from it where bands are warped or where light and heavy carriers conduct together. The sums were taken on a mesh of 99×63×63. For each carrier, S is the sum of v²(−∂f/∂E) along an axis, in 1/mₑ, and A is that of the slopes times the band's curvature in the plane of two axes, in 1/mₑ². For a field along axis 3, r₃ = A₁₂/(S₁S₂), and likewise for the others. None is given where the carriers would have to move along an axis with a mass over 3, since they would hop. A time that changes with energy would raise r. The fit and these sums took 33 s on 16 CPUs (AMD EPYC).

For electrons, axes 1, 2 and 3 lie along [1 1 −1], (0.76, 0.26, 0.59) and (0.49, −0.84, −0.25).

| T (K) | Per cm³ | S₁ | S₂ | S₃ | A₂₃ | A₁₃ | A₁₂ | r₁ | r₂ | r₃ |
| --- | --- | --- | --- | --- | --- | --- | --- | --- | --- | --- |
| 300 | 10¹⁷ | 1.176 | 0.9123 | 0.4272 | 0.3849 | 0.4973 | 1.071 | 0.99 | 0.99 | 1.00 |
| 300 | 10¹⁹ | 1.171 | 0.9103 | 0.4207 | 0.3778 | 0.4863 | 1.063 | 0.99 | 0.99 | 1.00 |
| 300 | 10²⁰ | 1.115 | 0.8930 | 0.3694 | 0.3208 | 0.3969 | 0.9955 | 0.97 | 0.96 | 1.00 |
| 600 | 10¹⁷ | 0.9912 | 0.8322 | 0.3407 | 0.2717 | 0.3222 | 0.8575 | 0.96 | 0.95 | 1.04 |
| 600 | 10¹⁹ | 0.9854 | 0.8297 | 0.3380 | 0.2682 | 0.3168 | 0.8508 | 0.96 | 0.95 | 1.04 |
| 600 | 10²⁰ | 0.9327 | 0.8060 | 0.3168 | 0.2391 | 0.2719 | 0.7906 | 0.94 | 0.92 | 1.05 |
| 900 | 10¹⁷ | 0.7988 | 0.7019 | 0.2850 | 0.1916 | 0.2140 | 0.6348 | 0.96 | 0.94 | 1.13 |
| 900 | 10¹⁹ | 0.7943 | 0.6991 | 0.2836 | 0.1896 | 0.2111 | 0.6296 | 0.96 | 0.94 | 1.13 |
| 900 | 10²⁰ | 0.7542 | 0.6736 | 0.2717 | 0.1723 | 0.1871 | 0.5834 | 0.94 | 0.91 | 1.15 |

### Limits

A mass's error bar is its largest change when a tenth of the k-points is left out of the fit. That covers the sampling alone, and not the functional or the model. Any open shell's filling is the one in which the run settled, and wasn't compared with others. No Boltzmann mobility is given. Moments that heat has disordered would scatter the carriers and change their bands, which this calculation leaves out. Whether the crystal can be doped is a question for its defects.

## Thermoelectric transport in Mn2NiHgO6 (S4)

The bands are VASP's, in r²SCAN, with a Hubbard U where the polymorph has one.

The values are those of state S4, which stands for the polymorph. The bands, and any rates of scattering, are those of the calculation of the carriers.

### From the bands alone

The Seebeck coefficient S is the mean entropy that a carrier takes with it, over its charge. It depends on how the time between collisions changes with energy, and not on its size, so with few carriers, all of one kind, the bands nearly settle it. Rigid bands are filled to each doping. Two simple models show how much it hangs on the scattering: one time for all carriers, and a rate in proportion to the density of states, as sound waves give. σ/τ is the conductivity for each second of that one time. A mean S is tr(σS)/tr σ, in which each direction counts by its conductivity, so off-diagonal terms can put it outside the three entries shown. The second model's rate can turn the sign of S, which is that model's doing and no prediction. Where heat excites about as many carriers as the doping gives, electrons and holes cancel in S, which then hangs on the gap and on the ratio of their times.

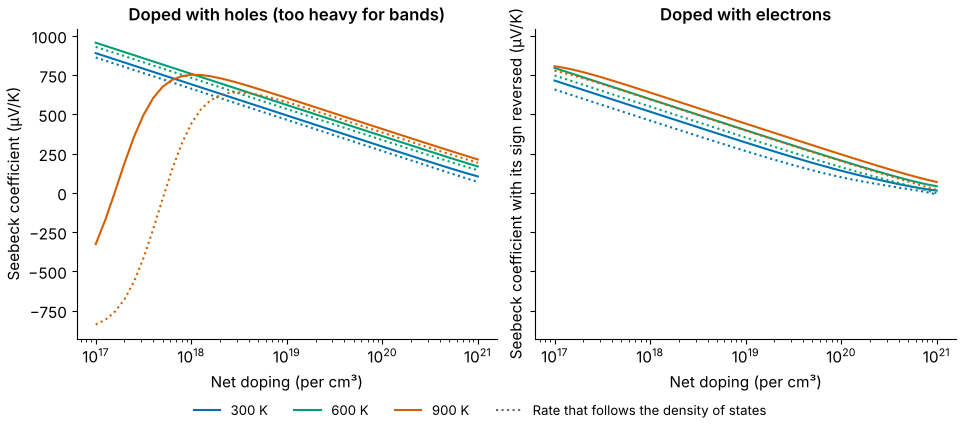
The Seebeck coefficient of Mn2NiHgO6 (S4) from its bands alone, for grains side by side. Solid lines give every carrier the same time between collisions, and dotted ones a rate of scattering in proportion to the density of states. Where the carriers are too heavy for bands, the values are only formal.

With holes, which are too heavy for band transport, so that these are formal values, BoltzTraP2's sums give the following, with S in μV/K:

| T (K) | Net doping per cm³ | Fermi level into the band (eV) | S xx | S yy | S zz | Mean S | Mean S in the second model | σ/τ (S/(m s)) |
| --- | --- | --- | --- | --- | --- | --- | --- | --- |
| 300 | 10¹⁷ | −0.220 | +893 | +992 | +893 | +890 | +862 | 2.45×10¹⁴ |
| 300 | 3×10¹⁷ | −0.192 | +799 | +897 | +798 | +795 | +767 | 7.36×10¹⁴ |
| 300 | 10¹⁸ | −0.160 | +695 | +793 | +694 | +691 | +664 | 2.45×10¹⁵ |
| 300 | 3×10¹⁸ | −0.132 | +600 | +699 | +600 | +597 | +569 | 7.35×10¹⁵ |
| 300 | 10¹⁹ | −0.101 | +496 | +595 | +496 | +493 | +465 | 2.45×10¹⁶ |
| 300 | 3×10¹⁹ | −0.072 | +401 | +501 | +401 | +398 | +370 | 7.31×10¹⁶ |
| 300 | 10²⁰ | −0.039 | +297 | +398 | +298 | +295 | +267 | 2.39×10¹⁷ |
| 300 | 3×10²⁰ | −0.007 | +200 | +305 | +204 | +201 | +171 | 6.82×10¹⁷ |
| 300 | 10²¹ | +0.039 | +93 | +198 | +107 | +104 | +70 | 1.87×10¹⁸ |
| 600 | 10¹⁷ | −0.489 | +949 | +1048 | +951 | +956 | +930 | 1.54×10¹⁴ |
| 600 | 3×10¹⁷ | −0.433 | +855 | +954 | +856 | +862 | +836 | 4.62×10¹⁴ |
| 600 | 10¹⁸ | −0.370 | +751 | +850 | +752 | +758 | +732 | 1.54×10¹⁵ |
| 600 | 3×10¹⁸ | −0.314 | +656 | +756 | +658 | +663 | +638 | 4.62×10¹⁵ |
| 600 | 10¹⁹ | −0.251 | +553 | +652 | +554 | +559 | +534 | 1.54×10¹⁶ |
| 600 | 3×10¹⁹ | −0.194 | +458 | +557 | +459 | +465 | +439 | 4.60×10¹⁶ |
| 600 | 10²⁰ | −0.131 | +354 | +453 | +355 | +361 | +336 | 1.51×10¹⁷ |
| 600 | 3×10²⁰ | −0.071 | +260 | +358 | +261 | +268 | +242 | 4.39×10¹⁷ |
| 600 | 10²¹ | +0.002 | +158 | +252 | +157 | +167 | +144 | 1.30×10¹⁸ |
| 900 | 10¹⁷ | −0.764 | −262 | −441 | −250 | −327 | −839 | 4.00×10¹⁴ |
| 900 | 3×10¹⁷ | −0.689 | +501 | +352 | +482 | +468 | −453 | 4.56×10¹⁴ |
| 900 | 10¹⁸ | −0.597 | +752 | +796 | +736 | +752 | +440 | 1.20×10¹⁵ |
| 900 | 3×10¹⁸ | −0.512 | +698 | +778 | +685 | +703 | +641 | 3.50×10¹⁵ |
| 900 | 10¹⁹ | −0.418 | +600 | +683 | +586 | +604 | +578 | 1.16×10¹⁶ |
| 900 | 3×10¹⁹ | −0.333 | +505 | +590 | +492 | +510 | +487 | 3.48×10¹⁶ |
| 900 | 10²⁰ | −0.238 | +402 | +486 | +388 | +407 | +384 | 1.15×10¹⁷ |
| 900 | 3×10²⁰ | −0.150 | +308 | +391 | +293 | +313 | +290 | 3.37×10¹⁷ |
| 900 | 10²¹ | −0.047 | +209 | +286 | +190 | +212 | +191 | 1.04×10¹⁸ |

With four different tenths of the k-points left out of the fit, the mean S at 300 K and 10¹⁹ holes per cm³ is +492.6, +492.7, +492.4 and +492.7.

With electrons, BoltzTraP2's sums give the following, with S in μV/K:

| T (K) | Net doping per cm³ | Fermi level into the band (eV) | S xx | S yy | S zz | Mean S | Mean S in the second model | σ/τ (S/(m s)) |
| --- | --- | --- | --- | --- | --- | --- | --- | --- |
| 300 | 10¹⁷ | −0.151 | −716 | −704 | −718 | −715 | −658 | 2.36×10¹⁵ |
| 300 | 3×10¹⁷ | −0.122 | −622 | −609 | −623 | −620 | −564 | 7.09×10¹⁵ |
| 300 | 10¹⁸ | −0.091 | −518 | −506 | −520 | −517 | −460 | 2.36×10¹⁶ |
| 300 | 3×10¹⁸ | −0.062 | −424 | −412 | −425 | −423 | −367 | 7.08×10¹⁶ |
| 300 | 10¹⁹ | −0.029 | −322 | −309 | −323 | −321 | −266 | 2.35×10¹⁷ |
| 300 | 3×10¹⁹ | +0.004 | −232 | −219 | −233 | −231 | −180 | 6.97×10¹⁷ |
| 300 | 10²⁰ | +0.051 | −143 | −131 | −143 | −141 | −99 | 2.23×10¹⁸ |
| 300 | 3×10²⁰ | +0.120 | −75 | −71 | −71 | −72 | −45 | 6.01×10¹⁸ |
| 300 | 10²¹ | +0.264 | −21 | −24 | −5 | −14 | +11 | 1.26×10¹⁹ |
| 600 | 10¹⁷ | −0.359 | −800 | −792 | −794 | −795 | −748 | 2.03×10¹⁵ |
| 600 | 3×10¹⁷ | −0.302 | −705 | −697 | −700 | −701 | −653 | 6.10×10¹⁵ |
| 600 | 10¹⁸ | −0.240 | −601 | −593 | −596 | −597 | −549 | 2.03×10¹⁶ |
| 600 | 3×10¹⁸ | −0.183 | −507 | −499 | −501 | −502 | −455 | 6.09×10¹⁶ |
| 600 | 10¹⁹ | −0.119 | −404 | −396 | −398 | −399 | −352 | 2.02×10¹⁷ |
| 600 | 3×10¹⁹ | −0.059 | −310 | −303 | −304 | −306 | −260 | 6.01×10¹⁷ |
| 600 | 10²⁰ | +0.014 | −211 | −205 | −203 | −205 | −163 | 1.93×10¹⁸ |
| 600 | 3×10²⁰ | +0.100 | −126 | −125 | −114 | −119 | −83 | 5.21×10¹⁸ |
| 600 | 10²¹ | +0.248 | −52 | −53 | −29 | −42 | +2 | 1.16×10¹⁹ |
| 900 | 10¹⁷ | −0.580 | −810 | −812 | −797 | −806 | −778 | 1.96×10¹⁵ |
| 900 | 3×10¹⁷ | −0.504 | −745 | −742 | −733 | −739 | −696 | 5.14×10¹⁵ |
| 900 | 10¹⁸ | −0.412 | −646 | −642 | −634 | −639 | −594 | 1.68×10¹⁶ |
| 900 | 3×10¹⁸ | −0.327 | −552 | −547 | −539 | −545 | −500 | 5.03×10¹⁶ |
| 900 | 10¹⁹ | −0.233 | −448 | −444 | −436 | −441 | −397 | 1.67×10¹⁷ |
| 900 | 3×10¹⁹ | −0.145 | −354 | −350 | −341 | −347 | −303 | 4.96×10¹⁷ |
| 900 | 10²⁰ | −0.043 | −253 | −249 | −239 | −245 | −202 | 1.60×10¹⁸ |
| 900 | 3×10²⁰ | +0.064 | −163 | −162 | −147 | −155 | −112 | 4.33×10¹⁸ |
| 900 | 10²¹ | +0.223 | −78 | −77 | −57 | −69 | −19 | 1.02×10¹⁹ |

With four different tenths of the k-points left out of the fit, the mean S at 300 K and 10¹⁹ electrons per cm³ is −320.8, −320.2, −321.4 and −321.4.

### Limits

The error bar on a Seebeck coefficient from the bands alone is its largest change when a tenth of the k-points is left out of the fit. That covers the sampling alone, and not the functional or the model. U − J is 1.8 eV on Mn d, as fixed by matching HSE06's moment in this compound; 3.2 eV on Ni d, as fixed by matching HSE06's moment in this compound. The moments were started opposed, as in the lowest of the calculated orders, and the cell ended with 16.0 μB. That state is kept at every temperature. That parts the two spins' edges by 83 meV for holes and 843 meV for electrons. Once heat disorders the moments both spins would count alike, which can double a band's effective density of states and add up to (k/e) ln 2 to the size of its Seebeck coefficient. Any open shell's filling is the one in which the run settled, and wasn't compared with others. No power factor is given. Moments that heat has disordered would scatter the carriers and change their bands, which this calculation leaves out. The holes are so heavy that they may hop, and the Seebeck coefficient of a band then doesn't apply. The bands are taken as rigid, and as they are at 0 K. Whether the crystal can be doped so far, or survives these temperatures, isn't decided here.
